# Simulated properties of TiMn2Se4O2, polymorph S27

The nominal charges in TiMn2Se4O2 are Ti +4, Mn +4, Se -2 and O -2. A structure search gave the polymorphs and their orderings their names. “The learned potential” is the interatomic potential of that search. Our DFT code, like VASP, is a plane-wave DFT code. r²SCAN+EpsX is a hybrid whose share of exact exchange is set by the crystal's calculated ε∞. These logs supplement a report on the compound, whose other calculations supply the inputs that aren't derived here.

S27, an ordered state, as relaxed in r²SCAN+rVV10 with no U, in fractional coordinates:
P21; a 5.290, b 5.261, c 12.677, α 90.0, β 97.8, γ 90.0
Ti 2a 0.249 0.032 0.000
Mn 2a 0.795 0.032 0.143
Mn 2a 0.299 0.535 0.147
Se 2a 0.660 0.126 0.592
Se 2a 0.269 0.305 0.538
Se 2a 0.817 0.530 0.207
Se 2a 0.313 0.038 0.206
O 2a 0.426 0.357 0.000
O 2a 0.925 0.208 0.999
Ti has 6 Se/O at 1.94–2.60 Å; Mn has 6 Se/O at 2.22–2.77 Å; Se–Se contacts of 2.29–2.43 Å.
By those neighbours, the Ti polyhedra share corners with one another and form sheets; the Mn polyhedra share corners and edges with one another and form sheets. All the bonds between cations and anions together form isolated groups and sheets.

A calculation below may use another cell or other axes, or relax the structure again.

## Magnetism of TiMn2Se4O2, polymorph S27

These runs look for the magnetic ground state. They fix a Hubbard U, try several fillings of the open shells, and go on to compare spin orders where there are any to compare.

Starting structure, polymorph S27, as r²SCAN+rVV10 relaxed it
atoms  volume (Å³ an atom)
18     19.423

Our DFT code, linear response in r²SCAN+U, polymorph S27, in a first state, with U in = Mn 4.0 eV, cell repeated 2×2×1
Crystal: 72 atoms, lattice volume = 1398.458 Å³
Mn (atom 6 and its equivalents): n₀ = 5.2044, χ₀ = -0.0599 eV⁻¹, χ = -0.0503 eV⁻¹, U = 3.194 eV
Mn (atom 7 and its equivalents): n₀ = 5.2083, χ₀ = -0.0618 eV⁻¹, χ = -0.0515 eV⁻¹, U = 3.216 eV

Our DFT code, linear response in r²SCAN+U, polymorph S27, in the lowest state of the search below, with U in = Mn 3.21 eV, cell repeated 2×2×1
Crystal: 72 atoms, lattice volume = 1398.458 Å³
Mn (atom 6 and its equivalents): n₀ = 5.2207, χ₀ = -0.0679 eV⁻¹, χ = -0.0554 eV⁻¹, U = 3.312 eV
Mn (atom 7 and its equivalents): n₀ = 5.2251, χ₀ = -0.0700 eV⁻¹, χ = -0.0568 eV⁻¹, U = 3.334 eV

U by element, polymorph S27. The U used comes from the state before the last search, as the mean over that element's sites, and the last column is how far it moves when recalculated in that search's lowest state
element  U used (eV)  from             change (eV)
Mn       3.21         linear response  0.11

Occupation-matrix control in r²SCAN+U, polymorph S27, Mn with 3 electrons: 12 of 12 starts converged, and the lowest 12 end within 1 meV an ion of each other
above lowest (eV an ion)  gap (eV)  moments (μB)
0.0000                    0.73      Mn |m| 4.28 to 4.31

Our DFT code, U-ramping in r²SCAN+U, polymorph S27 (some columns)
ramp step   1: up U = 0.0000 eV  F+E_penalty+E_count = -66738.07178205 eV  (n_scf = 32, accepted)
ramp step   2: up U = 0.2500 eV  F+E_penalty+E_count = -66737.89587675 eV  (n_scf = 12, accepted)
ramp step   3: up U = 0.5000 eV  F+E_penalty+E_count = -66737.72466117 eV  (n_scf = 12, accepted)
ramp step   4: up U = 1.0000 eV  F+E_penalty+E_count = -66737.39561051 eV  (n_scf = 12, accepted)
ramp step   5: up U = 1.5000 eV  F+E_penalty+E_count = -66737.08336568 eV  (n_scf = 12, accepted)
ramp step   6: up U = 2.2500 eV  F+E_penalty+E_count = -66736.64410781 eV  (n_scf = 13, accepted)
ramp step   7: up U = 3.0000 eV  F+E_penalty+E_count = -66736.23690233 eV  (n_scf = 13, accepted)
ramp step   8: up U = 3.2100 eV  F+E_penalty+E_count = -66736.12823131 eV  (n_scf = 11, accepted)

The routes to the ground state at that U, polymorph S27. Each is named for its start, which the run is free to leave. The fillings tried have the nominal charge's count of electrons, or one within an electron of it. Where none of them beat the state that the search began with, an element's lowest filling is that state's
route                          E (eV)        gap (eV)  moments (μB)
lowest of all                  -66736.18934  0.993     Mn -4.27,-4.30,+4.30,+4.27
each element's lowest filling  -66736.12823  0.727     Mn +4.28,+4.31,+4.31,+4.28
Our code's search              -66736.18934  0.993     Mn -4.27,-4.30,+4.30,+4.27
U-ramping                      -66736.12823  0.727     Mn +4.28,+4.31,+4.31,+4.28

The state that goes on, after relaxation of the cell and atoms in r²SCAN+U+D4, polymorph S27
state      atoms  volume (Å³ an atom)  space group  E (eV)        gap (eV)  moments (μB)
filling 1  18     19.937               P2_1         -66738.30101  0.781     Mn +4.33,+4.36,+4.35,+4.33

The primitive cell to which the supercells and wavevectors below refer, and its spins, polymorph S27
a =   0.0001  -5.2937   0.0019  (Å; length 5.294)
b =  -5.3184   0.0002  -0.0167  (Å; length 5.318)
c =   1.7353   0.0046 -12.7410  (Å; length 12.859)
element  fractional position   moment (μB)
Mn       0.4686 0.2049 0.8563  +4.33
Mn       0.9668 0.7007 0.8535  +4.36
Mn       0.4667 0.2978 0.1467  +4.35
Mn       0.9693 0.7942 0.1440  +4.33

Collinear spin orders in r²SCAN+U, polymorph S27: the lowest 14 of 48, each against parallel spins in its own supercell (rows of the matrix on the primitive cell)
supercell    spins         above parallel (meV a primitive cell)  gap (eV)
102/012/003  uuududdddudu  -52.167                                1.03
101/012/003  uuuudduudddd  -52.158                                1.03
101/011/003  uuduududdudd  -52.089                                1.03
102/011/003  uuuudduudddd  -52.081                                1.03
120/030/001  uuddudduduud  -52.069                                1.03
110/030/001  uudduudddduu  -52.062                                1.03
100/010/001  uudd          -49.110                                0.72
100/010/002  uuuudddd      -48.862                                0.72
100/020/001  uudddduu      -47.804                                1.14
100/011/002  uuuudddd      -47.697                                1.13
100/020/001  udduduud      -47.686                                1.14
100/011/002  ududdudu      -47.566                                1.13
101/010/003  uuuudduddudd  -46.958                                0.95
200/010/001  udduduud      -45.922                                1.10

The order that is called the lowest from here on, polymorph S27
uuuudduudddd in 101/012/003
It lies 0.009 meV a primitive cell above uuududdddudu in 102/012/003, and is taken because a near-tie goes to the earlier supercell in a fixed list, and to parallel spins.

Heisenberg fit, E = −Σ J s·s′ over pairs of unit spins within 9.75 Å, polymorph S27: 48 orders, rms energy 40.030 meV, rms miss of an order that is left out 2.236 meV
pair   distance (Å)  pairs a cell  J (meV)         error (meV)
Mn–Mn  3.70–3.70     2             -1.965          0.146
Mn–Mn  3.73–3.75     4             0.302           0.109
Mn–Mn  3.75–3.77     4             0.413           0.121
Mn–Mn  5.24–5.25     4             -2.659          0.113
Mn–Mn  5.28–5.30     7             -1.444          0.061
Mn–Mn  5.31–5.32     5             -1.451          0.063
Mn–Mn  6.45–6.47     3             -0.221          0.107
Mn–Mn  6.47–6.48     5             -0.163          0.074
Mn–Mn  7.50–7.50     8             -0.621          0.037
Mn–Mn  8.36–8.37     10            -0.074          0.053
Mn–Mn  8.38–8.40     10            -0.120          0.075
Mn–Mn  8.41–8.43     4             not determined
Mn–Mn  9.14–9.15     4             not determined
Mn–Mn  9.16–9.18     6             not determined
Mn–Mn  9.18–9.18     4             not determined
Mn–Mn  9.20–9.22     4             not determined
Mn–Mn  9.44–9.44     2             not determined
Mn–Mn  9.51–9.51     2             not determined
Mn–Mn  9.74–9.74     2             not determined

Our DFT code, HSE06, polymorph S27, the lowest order, run in supercell 101/012/003
Crystal: 54 atoms, lattice volume = 1076.589 Å³
Magnetization: 0.0000 μB (354.0000 up, 354.0000 down)
Absolute magnetization: 57.9772 μB (∫|ρ↑−ρ↓|, with the PAW one-centre terms)
E sigma→0 (E₀):  -199912.893053 eV

Our DFT code, HSE06, polymorph S27, a rival (uudd in 100/010/001), run in supercell 101/012/003
Crystal: 54 atoms, lattice volume = 1076.589 Å³
Magnetization: 0.0000 μB (354.0000 up, 354.0000 down)
Absolute magnetization: 58.7491 μB (∫|ρ↑−ρ↓|, with the PAW one-centre terms)
E sigma→0 (E₀):  -199912.719115 eV

That rival above the lowest order, polymorph S27. It is the closest among the orders that fit one supercell with the lowest, kept their moments before the hybrid and differ from it in the fitted pairs' alignments. The hybrid's difference is rounded to a hundredth of a meV
functional  meV a primitive cell
r²SCAN+U    3.048
HSE06       57.980
other orders that lie below that rival in r²SCAN+U and weren't run in HSE06: 5, the nearest within 0.009 meV of the lowest

Classical Monte Carlo on the fitted couplings, without anisotropy, polymorph S27. Those that aren't determined keep the damped fit's own values. The order parameter m is the root of the spins' share in their strongest wavevector, and the other columns are the largest cell's. χ is from the net moment's mean square with nothing subtracted, so in a cell with a net moment it grows with the cell
T (K)  m, 288 spins  m, 1280 spins  m, 4032 spins  C (k_B a spin)  χ (μB/T a spin)  net moment / saturation  wavevector
2.35   0.690         0.876          0.795          1.17            0.0375           0.002                    0.25 0.714 0
3.12   0.674         0.772          0.722          0.96            0.0362           0.002                    0.25 0.714 0
4.14   0.625         0.700          0.656          1.17            0.0337           0.003                    0.25 0.714 0
5.11   0.535         0.641          0.614          1.20            0.0358           0.003                    0.25 0.714 0
6.79   0.384         0.519          0.517          1.11            0.037            0.004                    0.25 0.714 0
9.01   0.334         0.222          0.137          1.10            0.0414           0.004                    0.25 0.286 0.833
11.1   0.297         0.170          0.104          1.12            0.0427           0.005                    0.25 0.286 0
14.8   0.268         0.142          0.087          0.80            0.0409           0.005                    0.25 0.286 0

Peaks in that Monte Carlo, polymorph S27
spins  peak of m's variance (K)  maximum of smoothed C (K)  its height (k_B a spin)
288    6.12                      6.32                       1.27
1280   7.55                      7.29                       1.57
4032   7.81                      7.82                       1.97
peak of m's variance for 8 sets of couplings drawn from the fit's errors, each cooled through half as many temperatures, 288 spins (K): 7.94, 9.05, 5.07, 11.24, 7.17, 7.7, 2.37, 7.2
their standard deviation (K): 2.63
m at the lowest temperature (1.9 K), from the smallest cell to the largest: 0.700, 0.914, 0.900
the largest cell's strongest wavevector at the 22 temperatures below the peak: 0.25 0.714 0 at 22
its highest m there: 0.900

The lowest order after its own relaxation in r²SCAN+U+D4, polymorph S27. A supercell has its own k-mesh, so this energy doesn't compare with the primitive cell's
state         atoms  volume (Å³ an atom)  space group  E (eV)         gap (eV)  moments (μB)
lowest order  54     19.897               P2_1         -200215.02099  1.04      Mn |m| 4.30 to 4.34



Our DFT code, the lowest of the runs with spin–orbit coupling, polymorph S27. Fully relativistic potentials give this energy a zero of its own
Magnetization: |M| = 0.0002 μB,  M = (+0.0001, -0.0001, +0.0000) μB
E sigma→0 (E₀):  -200111.580823 eV
--- Hubbard shell moments (per corrected site; Tr N in electrons; μ in μ_B) ---
  shell 0 (Mn): Tr N=5.2333  μ_S=(+0.0274, +0.0283, +4.7202)  μ_L=(+0.0000, -0.0000, +0.0062)  μ=(+0.0274, +0.0283, +4.7264)
  shell 1 (Mn): Tr N=5.2362  μ_S=(+0.0273, +0.0283, +4.7169)  μ_L=(-0.0000, +0.0001, +0.0060)  μ=(+0.0273, +0.0284, +4.7229)
  shell 2 (Mn): Tr N=5.2285  μ_S=(+0.0273, +0.0284, +4.7241)  μ_L=(-0.0000, +0.0000, +0.0059)  μ=(+0.0273, +0.0284, +4.7300)
  shell 3 (Mn): Tr N=5.2246  μ_S=(+0.0273, +0.0285, +4.7285)  μ_L=(+0.0001, -0.0000, +0.0059)  μ=(+0.0274, +0.0285, +4.7344)
  shell 4 (Mn): Tr N=5.2250  μ_S=(-0.0275, -0.0283, -4.7282)  μ_L=(-0.0001, +0.0001, -0.0060)  μ=(-0.0276, -0.0283, -4.7342)
  (the other shells' lines are left out)

Our DFT code, high-frequency dielectric tensor by linear response in HSE06, polymorph S27, and the hybrid's share of exact exchange
  6.760    0.000    0.180
  0.000    7.592    0.000
  0.180    0.000    6.017
3 / trace = 3 / 20.369 = 0.147
Our DFT code warned that the k-mesh looks too coarse for this response.

On the structure relaxed in r2SCAN+EpsX+D4, polymorph S27 (54 atoms, P1, 19.28 Å³ an atom). The gaps are between the points of a coarse k-mesh, and so are upper limits
method and order                E (eV)         gap (eV)  net moment (μB)  moments (μB)
r2SCAN+EpsX+D4, lowest order    -200198.25051  1.839     0.0              Mn |m| 4.23 to 4.28
r2SCAN+EpsX+D4, parallel spins  -200197.83284  1.367     60.0             Mn |m| 4.27 to 4.30
HSE06+D4, lowest order          -199928.59395  1.62      0.0              Mn |m| 4.22 to 4.27

The lowest order's own cell after that relaxation, and its moments over 0.3 μB, polymorph S27
a =  -5.2827  -5.2445  -0.0503  (Å; length 7.444)
b =   5.2817 -10.4883   0.1353  (Å; length 11.744)
c =  -1.5737   5.1758  12.4759  (Å; length 13.598)
element  fractional position   moment (μB)
Mn       0.0120 0.7989 0.1444  +4.24
Mn       0.5097 0.8012 0.1480  +4.26
Mn       0.3015 0.0106 0.8523  +4.28
Mn       0.8002 0.0149 0.8559  +4.25
Mn       0.3453 0.1318 0.1440  -4.25
Mn       0.8432 0.1341 0.1477  -4.27
Mn       0.6347 0.3445 0.8525  +4.28
Mn       0.1335 0.3489 0.8559  +4.25
Mn       0.6785 0.4657 0.1440  -4.25
Mn       0.1762 0.4681 0.1479  -4.28
Mn       0.9682 0.6773 0.8519  -4.26
Mn       0.4668 0.6820 0.8559  -4.23

### Limits

An order is the lowest only among the collinear ones that were tried, and on the one state of the open shells that they started from. Any temperature is for classical spins with fitted couplings. For an open f shell that isn't half filled, those leave out the shell's large anisotropy, and the temperature is no prediction.

## Thermal expansion and heat capacity of polymorph S27

The phonons here are calculated in the learned interatomic potential that was used for the structure search.

A harmonic crystal doesn't expand. A real one does because its frequencies change with strain, so that straining it can lower the phonons' free energy at the cost of some elastic energy. Two routes are taken. The first expands to first order about the static structure, which gives every direction. The second finds the least of the free energy over several volumes, which also gives the bulk modulus against temperature, but it keeps the static shape of the cell at each volume. Neither includes the change of frequency that the phonons' own amplitudes bring.

### Polymorph S27

The structure (P2_1, 18 atoms) was taken from DFT and relaxed again in the learned potential, since phonons need a structure at rest in the forces that are used. Its volume went from 19.423 to 19.252 Å³ per atom, a change of −0.9%, and the furthest that an atom moved within the cell was 0.026 Å. The conventional cell is then a = 5.289, b = 5.258 and c = 12.585 Å, with α = 90.0°, β = 98.1° and γ = 90.0°.

The force constants come from moving each of the 18 atoms of the primitive cell by ±0.02 Å along three axes, in a supercell of 2142 atoms whose shortest repeat is 36.1 Å. On a mesh of 12×14×6 wave vectors, which avoids Γ, the frequencies reach 21.64 THz and average 6.30 THz. The lowest is 0.20 THz, so none is imaginary.

The mesh's modes are spread as follows, per atom of the crystal. Each mode is divided among the elements by their shares of its kinetic energy.

| Frequency (THz) | All | O | Ti | Mn | Se |
| --- | --- | --- | --- | --- | --- |
| 0.00 to 0.72 | 0.0107 | 0.0006 | 0.0009 | 0.0023 | 0.0069 |
| 0.72 to 1.44 | 0.1583 | 0.0018 | 0.0030 | 0.0084 | 0.1451 |
| 1.44 to 2.16 | 0.1732 | 0.0033 | 0.0066 | 0.0175 | 0.1458 |
| 2.16 to 2.89 | 0.3180 | 0.0074 | 0.0264 | 0.0886 | 0.1956 |
| 2.89 to 3.61 | 0.3341 | 0.0052 | 0.0374 | 0.1666 | 0.1249 |
| 3.61 to 4.33 | 0.4016 | 0.0033 | 0.0190 | 0.1622 | 0.2171 |
| 4.33 to 5.05 | 0.2801 | 0.0051 | 0.0079 | 0.1120 | 0.1552 |
| 5.05 to 5.77 | 0.1164 | 0.0030 | 0.0098 | 0.0345 | 0.0691 |
| 5.77 to 6.49 | 0.0588 | 0.0103 | 0.0066 | 0.0256 | 0.0162 |
| 6.49 to 7.21 | 0.1144 | 0.0129 | 0.0181 | 0.0091 | 0.0743 |
| 7.21 to 7.93 | 0.1646 | 0.0295 | 0.0527 | 0.0206 | 0.0617 |
| 7.93 to 8.66 | 0.1133 | 0.0206 | 0.0108 | 0.0024 | 0.0794 |
| 8.66 to 9.38 | 0.1663 | 0.1107 | 0.0156 | 0.0047 | 0.0353 |
| 9.38 to 10.10 | 0.0837 | 0.0575 | 0.0205 | 0.0034 | 0.0022 |
| 10.10 to 10.82 | 0.0714 | 0.0455 | 0.0218 | 0.0025 | 0.0017 |
| 10.82 to 11.54 | 0.0563 | 0.0333 | 0.0203 | 0.0021 | 0.0007 |
| 11.54 to 12.26 | 0.0303 | 0.0152 | 0.0136 | 0.0012 | 0.0003 |
| 12.26 to 12.98 | 0.0285 | 0.0157 | 0.0119 | 0.0007 | 0.0002 |
| 12.98 to 13.70 | 0.0418 | 0.0365 | 0.0045 | 0.0003 | 0.0004 |
| 13.70 to 14.43 | 0.0599 | 0.0543 | 0.0047 | 0.0004 | 0.0004 |
| 14.43 to 15.15 | 0.0659 | 0.0560 | 0.0094 | 0.0004 | 0.0002 |
| 15.15 to 15.87 | 0.0457 | 0.0372 | 0.0081 | 0.0003 | 0.0001 |
| 15.87 to 16.59 | 0.0031 | 0.0029 | 0.0001 | 0.0000 | 0.0000 |
| 16.59 to 17.31 | 0.0037 | 0.0035 | 0.0002 | 0.0000 | 0.0000 |
| 17.31 to 18.03 | 0.0051 | 0.0047 | 0.0003 | 0.0001 | 0.0000 |
| 18.03 to 18.75 | 0.0062 | 0.0057 | 0.0004 | 0.0001 | 0.0000 |
| 18.75 to 19.47 | 0.0106 | 0.0098 | 0.0006 | 0.0001 | 0.0000 |
| 19.47 to 20.20 | 0.0212 | 0.0200 | 0.0009 | 0.0002 | 0.0001 |
| 20.20 to 20.92 | 0.0344 | 0.0332 | 0.0009 | 0.0002 | 0.0001 |
| 20.92 to 21.64 | 0.0225 | 0.0220 | 0.0004 | 0.0000 | 0.0001 |

#### Heat capacity and entropy

With x = hν/kT, a mode adds k·x²eˣ/(eˣ − 1)² to the heat capacity, k[x/(eˣ − 1) − ln(1 − e⁻ˣ)] to the entropy, and hν/2 + kT ln(1 − e⁻ˣ) to the free energy. These are averaged over the mesh, and given per atom. The mean square frequency is 59.87 THz², which corresponds to a Debye temperature of (h/k)·√(5⟨ν²⟩/3) = 479 K.

| T (K) | Free energy (meV) | Energy (meV) | Entropy (k) | Cv (k) | Cv (J/(g K)) |
| --- | --- | --- | --- | --- | --- |
| 0 | 39.11 | 39.11 | 0.0000 | 0.0000 | 0.0000 |
| 30 | 38.97 | 39.45 | 0.1842 | 0.4011 | 0.0594 |
| 40 | 38.75 | 39.90 | 0.3333 | 0.6471 | 0.0958 |
| 50 | 38.39 | 40.56 | 0.5032 | 0.8810 | 0.1304 |
| 75 | 36.82 | 43.00 | 0.9557 | 1.3580 | 0.2010 |
| 100 | 34.28 | 46.32 | 1.3965 | 1.7050 | 0.2523 |
| 125 | 30.83 | 50.28 | 1.8059 | 1.9617 | 0.2903 |
| 150 | 26.52 | 54.72 | 2.1815 | 2.1552 | 0.3190 |
| 200 | 15.66 | 64.62 | 2.8407 | 2.4187 | 0.3579 |
| 250 | 2.19 | 75.42 | 3.3993 | 2.5816 | 0.3821 |
| 300 | −13.52 | 86.79 | 3.8800 | 2.6874 | 0.3977 |
| 350 | −31.16 | 98.53 | 4.3000 | 2.7590 | 0.4083 |
| 400 | −50.50 | 110.53 | 4.6719 | 2.8092 | 0.4158 |
| 450 | −71.36 | 122.72 | 5.0050 | 2.8456 | 0.4211 |
| 500 | −93.59 | 135.04 | 5.3063 | 2.8728 | 0.4252 |
| 600 | −141.65 | 159.97 | 5.8336 | 2.9095 | 0.4306 |
| 700 | −193.91 | 185.15 | 6.2839 | 2.9326 | 0.4340 |
| 800 | −249.79 | 210.49 | 6.6766 | 2.9479 | 0.4363 |
| 900 | −308.85 | 235.94 | 7.0244 | 2.9585 | 0.4378 |
| 1000 | −370.75 | 261.47 | 7.3366 | 2.9662 | 0.4390 |

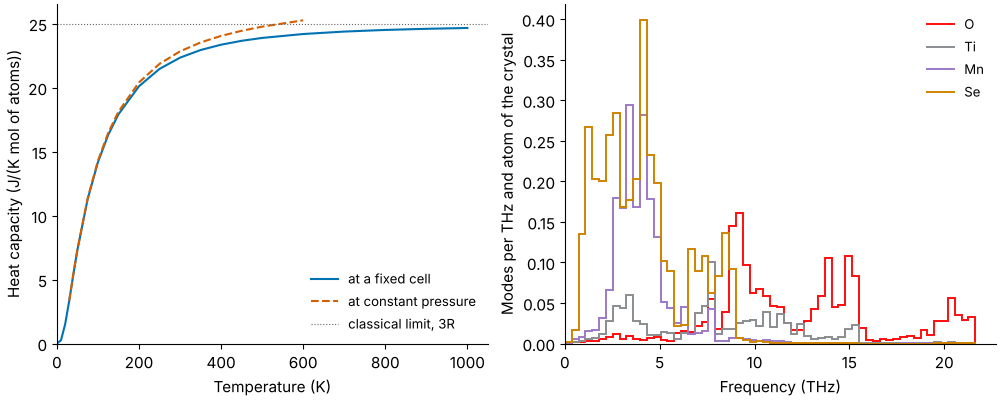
The lattice's heat capacity in S27 (left), and the density of the phonons from which it comes, divided among the elements by their shares of each mode's kinetic energy (right). The curve at constant pressure ends before the strain from warming passes 1.7% in the mean or 3% in one direction.

#### Stiffness

The cell was strained by ±0.6% in each of the six Voigt directions, with shears as engineering strains, and its atoms were relaxed each time. x, y and z are the Cartesian axes in which the conventional cell's unit vectors are a = (1.000, 0.000, 0.000), b = (0.000, 1.000, 0.000), c = (−0.140, 0.000, 0.990). Stresses are in GPa, and positive in tension.

| Strain | xx | yy | zz | yz | xz | xy | Energy (meV/atom) | Largest shift (Å) |
| --- | --- | --- | --- | --- | --- | --- | --- | --- |
| +xx | 0.857 | 0.346 | 0.079 | 0.000 | −0.004 | 0.000 | 0.312 | 0.010 |
| −xx | −0.902 | −0.367 | −0.086 | 0.000 | 0.005 | 0.000 | 0.322 | 0.011 |
| +yy | 0.345 | 0.835 | 0.086 | 0.000 | 0.008 | 0.000 | 0.305 | 0.009 |
| −yy | −0.366 | −0.883 | −0.093 | 0.000 | −0.009 | 0.000 | 0.316 | 0.007 |
| +zz | 0.080 | 0.085 | 0.134 | 0.000 | 0.008 | 0.000 | 0.049 | 0.014 |
| −zz | −0.085 | −0.094 | −0.147 | 0.000 | −0.007 | 0.000 | 0.052 | 0.014 |
| +yz | 0.000 | −0.001 | −0.004 | 0.106 | 0.001 | 0.003 | 0.038 | 0.013 |
| −yz | 0.000 | −0.001 | −0.004 | −0.106 | 0.000 | −0.003 | 0.038 | 0.013 |
| +xz | −0.005 | 0.008 | 0.007 | 0.000 | 0.048 | 0.000 | 0.018 | 0.015 |
| −xz | 0.004 | −0.008 | −0.009 | 0.000 | −0.050 | 0.000 | 0.018 | 0.015 |
| +xy | −0.005 | −0.006 | 0.000 | 0.003 | 0.000 | 0.347 | 0.125 | 0.008 |
| −xy | −0.006 | −0.006 | 0.000 | −0.003 | 0.000 | −0.347 | 0.125 | 0.008 |

Each column of the stiffness is the difference between two such stresses over 0.012. So C₁₁ = (0.857 − (−0.902))/0.012 = 146.6 GPa. Making the matrix symmetric and giving it the relaxed structure's symmetry changes no entry by more than 0.2 GPa.

| C (GPa) | xx | yy | zz | yz | xz | xy |
| --- | --- | --- | --- | --- | --- | --- |
| xx | 146.6 | 59.3 | 13.7 | 0.0 | −0.7 | 0.0 |
| yy | 59.3 | 143.1 | 14.9 | 0.0 | 1.4 | 0.0 |
| zz | 13.7 | 14.9 | 23.4 | 0.0 | 1.3 | 0.0 |
| yz | 0.0 | 0.0 | 0.0 | 17.7 | 0.0 | 0.5 |
| xz | −0.7 | 1.4 | 1.3 | 0.0 | 8.2 | 0.0 |
| xy | 0.0 | 0.0 | 0.0 | 0.5 | 0.0 | 57.8 |

Its least eigenvalue is 8.0 GPa, so it resists every strain. Its inverse is the compliance S, and one over the sum of S's upper left nine entries is the static bulk modulus under even pressure, 22.3 GPa.

#### Grüneisen parameters

The force constants were calculated again in each of the twelve strained cells. A mode with eigenvector e and angular frequency ω then has γᵢ = −⟨e|∂D/∂εᵢ|e⟩/(2ω²) = −∂ln ω/∂εᵢ, where D is the dynamical matrix, and its volume parameter is the mean of γ along x, y and z. The optical modes at Γ are these. Each tensor is given the relaxed structure's symmetry, since a supercell can have less. Modes within 0.005 THz share their mean. No separate long-range electric term is added to the phonons, so the splitting of longitudinal from transverse optical modes is missing at Γ and rough near it.

| Mode | THz | Mostly | γ xx | γ yy | γ zz | γ volume |
| --- | --- | --- | --- | --- | --- | --- |
| 4 | 1.01 | Se 79% | 1.68 | 3.54 | 5.12 | 3.45 |
| 5 | 1.06 | Se 76% | 6.03 | 2.68 | 5.20 | 4.64 |
| 6 | 1.38 | Se 79% | 2.59 | 3.88 | 7.61 | 4.69 |
| 7 | 1.71 | Se 96% | 2.26 | 1.30 | 3.39 | 2.32 |
| 8 | 2.12 | Se 92% | 0.97 | 3.53 | 3.54 | 2.68 |
| 9 | 2.20 | Ti 62% | 39.28 | 20.94 | 0.60 | 20.28 |
| 10 | 2.37 | Ti 50% | 17.00 | 22.77 | 0.63 | 13.46 |
| 11 | 2.42 | Se 71% | 0.85 | 1.26 | 0.43 | 0.85 |
| 12 | 2.45 | Se 66% | 4.10 | 4.58 | 0.97 | 3.22 |
| 13 | 2.75 | Mn 49% | 3.41 | 0.58 | 0.39 | 1.46 |
| 14 | 2.78 | Mn 50% | −0.01 | 2.36 | 0.09 | 0.81 |
| 15 | 2.93 | Se 51% | 0.82 | 0.59 | 0.35 | 0.59 |
| 16 | 2.95 | Se 49% | 0.63 | 0.62 | 0.34 | 0.53 |
| 17 | 3.02 | Mn 87% | 0.07 | −0.03 | 0.26 | 0.10 |
| 18 | 3.24 | Se 95% | 0.57 | 0.97 | 0.69 | 0.75 |
| 19 | 3.57 | Se 96% | 0.22 | 0.30 | 0.61 | 0.37 |
| 20 | 4.04 | Se 94% | 0.17 | 0.68 | −0.07 | 0.26 |
| 21 | 4.05 | Mn 82% | 0.56 | 0.52 | −0.04 | 0.35 |
| 22 | 4.10 | Se 83% | 0.06 | 0.04 | 0.42 | 0.17 |
| 23 | 4.23 | Mn 64% | 7.55 | −0.01 | 0.29 | 2.61 |
| 24 | 4.32 | Mn 64% | 1.93 | 3.14 | −0.06 | 1.67 |
| 25 | 4.41 | Mn 58% | −0.04 | 0.11 | 0.61 | 0.23 |
| 26 | 4.42 | Mn 70% | 0.63 | 3.69 | 0.42 | 1.58 |
| 27 | 4.59 | Se 55% | 5.11 | 1.87 | 0.75 | 2.58 |
| 28 | 4.64 | Mn 47% | 5.02 | 2.43 | 0.71 | 2.72 |
| 29 | 4.78 | Mn 43% | 3.34 | 2.10 | 0.37 | 1.94 |
| 30 | 4.87 | Mn 63% | 0.11 | 6.06 | 0.17 | 2.11 |
| 31 | 4.93 | Se 69% | 2.58 | 0.38 | 0.59 | 1.18 |
| 32 | 5.01 | Se 70% | 2.51 | 1.39 | 0.79 | 1.57 |
| 33 | 5.12 | Mn 58% | 0.57 | 6.41 | 0.55 | 2.51 |
| 34 | 5.73 | O 51% | 3.81 | 1.67 | 0.45 | 1.98 |
| 35 | 5.80 | O 46% | 1.74 | 3.84 | 0.43 | 2.00 |
| 36 | 6.02 | Se 61% | −0.41 | −0.31 | 0.23 | −0.16 |
| 37 | 6.48 | Se 99% | 0.44 | 0.40 | 0.02 | 0.29 |
| 38 | 6.88 | Ti 84% | −1.84 | −1.79 | 0.55 | −1.02 |
| 39 | 7.43 | Se 92% | 0.15 | −0.13 | −0.27 | −0.08 |
| 40 | 7.54 | Se 44% | −0.63 | −0.67 | 0.32 | −0.33 |
| 41 | 8.16 | Se 100% | −0.02 | 0.49 | 0.06 | 0.17 |
| 42 | 8.70 | Se 100% | 0.01 | 0.35 | 0.03 | 0.13 |
| 43 | 8.99 | O 94% | −1.71 | −1.77 | 0.18 | −1.10 |
| 44 | 9.39 | O 92% | −0.76 | −1.58 | 0.14 | −0.73 |
| 45 | 9.43 | O 92% | −1.60 | −0.70 | 0.15 | −0.72 |
| 46 | 11.35 | O 100% | 1.98 | 1.99 | 0.06 | 1.35 |
| 47 | 12.50 | Ti 92% | 2.39 | 1.88 | −0.05 | 1.41 |
| 48 | 12.52 | Ti 89% | 2.37 | 2.45 | −0.05 | 1.59 |
| 49 | 13.17 | O 74% | −0.86 | −0.94 | −0.27 | −0.69 |
| 50 | 13.94 | O 96% | 2.99 | 0.96 | 0.07 | 1.34 |
| 51 | 14.10 | O 98% | 1.01 | 3.20 | 0.10 | 1.44 |
| 52 | 15.20 | O 100% | 1.36 | 1.34 | 0.01 | 0.90 |
| 53 | 15.78 | O 100% | 2.81 | 2.70 | −0.01 | 1.83 |
| 54 | 21.65 | O 100% | 2.11 | 2.09 | −0.05 | 1.38 |

Over the whole mesh, with the branches numbered by frequency at each wave vector:

| Branch | Range (THz) | Mean γ | Its standard deviation | Heat capacity at 300 K (k) | Mostly |
| --- | --- | --- | --- | --- | --- |
| 1 | 0.20 to 1.32 | 2.65 | 1.03 | 0.998 | Se 91% |
| 2 | 0.32 to 1.34 | 3.08 | 0.72 | 0.997 | Se 94% |
| 3 | 0.56 to 1.74 | 2.90 | 1.60 | 0.996 | Se 91% |
| 4 | 0.90 to 1.94 | 2.57 | 0.73 | 0.995 | Se 90% |
| 5 | 0.96 to 2.15 | 2.78 | 2.49 | 0.993 | Se 75% |
| 6 | 1.15 to 2.28 | 2.42 | 1.65 | 0.991 | Se 79% |
| 7 | 1.73 to 2.40 | 1.95 | 0.62 | 0.990 | Se 83% |
| 8 | 2.09 to 2.53 | 2.69 | 3.73 | 0.988 | Se 67% |
| 9 | 2.30 to 2.66 | 2.17 | 3.37 | 0.986 | Se 60% |
| 10 | 2.42 to 2.83 | 1.73 | 1.76 | 0.985 | Se 57% |
| 11 | 2.47 to 2.90 | 1.90 | 2.02 | 0.984 | Se 54% |
| 12 | 2.72 to 3.04 | 1.30 | 0.83 | 0.983 | Se 57% |
| 13 | 2.77 to 3.26 | 1.71 | 0.95 | 0.981 | Se 44% |
| 14 | 2.82 to 3.32 | 1.13 | 0.53 | 0.979 | Mn 55% |
| 15 | 2.91 to 3.43 | 1.09 | 0.43 | 0.978 | Mn 50% |
| 16 | 2.95 to 3.54 | 1.39 | 0.75 | 0.977 | Mn 52% |
| 17 | 3.08 to 3.71 | 1.34 | 0.79 | 0.975 | Mn 54% |
| 18 | 3.25 to 3.81 | 1.27 | 0.69 | 0.973 | Mn 50% |
| 19 | 3.40 to 3.90 | 1.14 | 0.63 | 0.972 | Se 52% |
| 20 | 3.46 to 4.04 | 0.97 | 0.45 | 0.970 | Se 51% |
| 21 | 3.73 to 4.10 | 1.19 | 0.53 | 0.967 | Mn 48% |
| 22 | 3.93 to 4.15 | 1.11 | 0.46 | 0.966 | Se 52% |
| 23 | 4.01 to 4.24 | 1.19 | 0.54 | 0.964 | Se 58% |
| 24 | 4.07 to 4.38 | 1.52 | 0.44 | 0.963 | Se 50% |
| 25 | 4.12 to 4.45 | 1.53 | 0.51 | 0.962 | Se 56% |
| 26 | 4.22 to 4.64 | 1.56 | 0.68 | 0.960 | Se 62% |
| 27 | 4.29 to 4.76 | 2.03 | 0.38 | 0.958 | Se 57% |
| 28 | 4.39 to 4.84 | 2.15 | 0.28 | 0.956 | Se 52% |
| 29 | 4.64 to 4.98 | 2.24 | 0.36 | 0.953 | Se 51% |
| 30 | 4.73 to 5.12 | 2.07 | 0.42 | 0.950 | Se 63% |
| 31 | 4.81 to 5.61 | 1.08 | 0.48 | 0.944 | Se 64% |
| 32 | 4.83 to 5.77 | 0.91 | 0.45 | 0.940 | Se 61% |
| 33 | 5.13 to 6.94 | 1.06 | 0.52 | 0.924 | Se 43% |
| 34 | 5.69 to 7.45 | 0.53 | 0.41 | 0.912 | Se 62% |
| 35 | 5.81 to 7.57 | 0.61 | 0.55 | 0.904 | Se 52% |
| 36 | 6.41 to 7.70 | 0.35 | 0.50 | 0.896 | Se 52% |
| 37 | 6.48 to 7.77 | −0.21 | 0.39 | 0.888 | Ti 44% |
| 38 | 6.90 to 8.13 | −0.02 | 0.38 | 0.884 | Se 38% |
| 39 | 7.43 to 8.46 | 0.22 | 0.49 | 0.872 | Se 60% |
| 40 | 7.57 to 8.66 | 0.47 | 0.51 | 0.864 | Se 68% |
| 41 | 8.17 to 9.46 | 0.36 | 0.39 | 0.853 | Se 71% |
| 42 | 8.66 to 9.47 | −0.04 | 0.86 | 0.847 | O 72% |
| 43 | 8.86 to 9.94 | −0.46 | 0.62 | 0.837 | O 78% |
| 44 | 9.00 to 10.04 | −0.59 | 0.51 | 0.832 | O 80% |
| 45 | 9.30 to 10.35 | 0.42 | 0.96 | 0.816 | O 61% |
| 46 | 9.97 to 11.31 | 0.43 | 0.91 | 0.792 | O 65% |
| 47 | 10.51 to 12.44 | 0.76 | 0.68 | 0.769 | Ti 50% |
| 48 | 10.63 to 12.71 | 0.00 | 0.78 | 0.754 | O 64% |
| 49 | 12.58 to 14.04 | 1.25 | 0.80 | 0.693 | O 82% |
| 50 | 12.88 to 14.27 | 1.53 | 0.28 | 0.673 | O 92% |
| 51 | 14.24 to 15.39 | 1.41 | 0.34 | 0.636 | O 85% |
| 52 | 14.70 to 15.60 | 1.29 | 0.34 | 0.626 | O 82% |
| 53 | 15.68 to 20.24 | 1.45 | 0.10 | 0.502 | O 94% |
| 54 | 20.27 to 21.64 | 1.39 | 0.01 | 0.427 | O 97% |

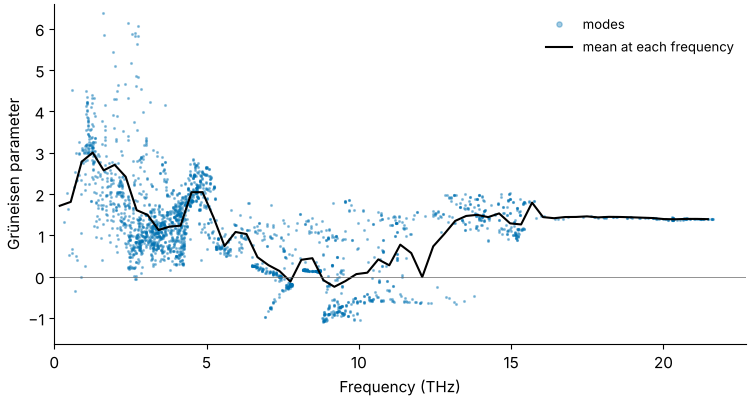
The volume Grüneisen parameters of 2,500 modes of S27 picked at random from the mesh, of which 22 lie outside the plot. A positive one softens as the crystal swells. Modes with a negative one hold 10.9% of the heat capacity at 300 K.

#### Expansion to first order

Warming at a fixed cell builds up a thermal pressure, positive in compression, whose slope with temperature is Σ c·γᵢ/V over the modes, where c is a mode's heat capacity. Letting the cell yield turns that into α = S·Σ c·γ/V. At 300 K, Cv = 2.6874 k per atom and V = 19.252 Å³ per atom, so Cv/V = 1.9273 MPa/K.

| Direction | γ, weighted by heat capacity | Thermal pressure's slope (MPa/K) | α (10⁻⁶/K) |
| --- | --- | --- | --- |
| xx | 1.599 | 3.082 | 11.76 |
| yy | 1.607 | 3.096 | 11.81 |
| zz | 0.752 | 1.449 | 47.70 |
| yz | 0.000 | 0.000 | 0.00 |
| xz | 0.027 | 0.052 | −2.19 |
| xy | 0.000 | 0.000 | 0.00 |

The first three add up to a volume coefficient of 71.3×10⁻⁶/K, and the shears are engineering strains. The tensor's principal values are 11.7, 11.8, 47.7×10⁻⁶/K. Zero-point motion alone swells the static cell by 0.51% in volume. The heat capacity at constant pressure adds T·V·α·C·α, which is 0.0593 k per atom at 300 K.

| T (K) | γ = αBV/Cv | α along a (10⁻⁶/K) | along b | along c | α volume | Volume over the static one (%) | Cp (J/(K mol of atoms)) |
| --- | --- | --- | --- | --- | --- | --- | --- |
| 30 | 2.398 | 0.85 | 1.33 | 28.26 | 30.89 | 0.552 | 3.342 |
| 40 | 1.916 | 2.35 | 2.59 | 34.42 | 39.81 | 0.587 | 5.397 |
| 50 | 1.639 | 3.78 | 3.84 | 38.29 | 46.37 | 0.631 | 7.354 |
| 75 | 1.294 | 6.37 | 6.28 | 43.34 | 56.44 | 0.760 | 11.358 |
| 100 | 1.127 | 7.89 | 7.80 | 45.58 | 61.72 | 0.909 | 14.286 |
| 125 | 1.029 | 8.88 | 8.82 | 46.67 | 64.82 | 1.067 | 16.466 |
| 150 | 0.965 | 9.61 | 9.57 | 47.19 | 66.81 | 1.232 | 18.122 |
| 200 | 0.890 | 10.63 | 10.63 | 47.48 | 69.17 | 1.573 | 20.408 |
| 250 | 0.850 | 11.30 | 11.33 | 47.43 | 70.47 | 1.922 | 21.861 |
| 300 | 0.826 | 11.76 | 11.81 | 47.29 | 71.27 | 2.276 | 22.838 |
| 350 | 0.810 | 12.09 | 12.14 | 47.16 | 71.79 | 2.634 | 23.530 |
| 400 | 0.800 | 12.33 | 12.39 | 47.05 | 72.15 | 2.994 | 24.045 |
| 450 | 0.792 | 12.50 | 12.57 | 46.96 | 72.41 | 3.356 | 24.444 |
| 500 | 0.787 | 12.63 | 12.70 | 46.88 | 72.60 | 3.718 | 24.765 |
| 600 | 0.780 | 12.81 | 12.89 | 46.78 | 72.85 | 4.445 | 25.261 |

Under 30 K the mesh is too coarse for the few modes that count. By 700 K the strain from warming has passed 1.7% in the mean or 3% in one direction, and a theory of first order gives no value.

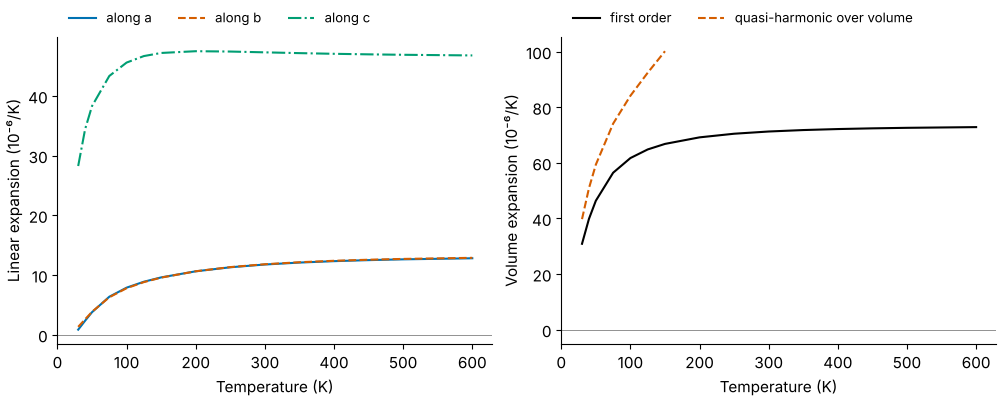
The coefficients of thermal expansion of S27, along the conventional cell's axes to first order (left) and of its volume (right). The first-order curves end before the strain from warming passes 1.7% in the mean or 3% in one direction. The quasi-harmonic curve ends where its least free energy leaves the volumes in the fit, or at 1,000 K.

#### The quasi-harmonic approximation over volume

At each of these volumes the cell's shape and the atoms were relaxed in the static potential, and the phonons were calculated again. Energies are in meV per atom, the static one being measured from the static minimum.

| Change (%) | Volume (Å³/atom) | Static energy | Static pressure (GPa) | Lowest mode (THz) | Mean (THz) | Phonons' free energy at 0 K | 300 K | 600 K | 900 K | In the fit |
| --- | --- | --- | --- | --- | --- | --- | --- | --- | --- | --- |
| −3.5 | 18.578 | 1.87 | 0.948 | 0.23 | 6.389 | 39.64 | −11.40 | −137.54 | −302.71 | yes |
| −2.0 | 18.867 | 0.58 | 0.498 | 0.21 | 6.347 | 39.38 | −12.43 | −139.53 | −305.69 | yes |
| −1.0 | 19.060 | 0.14 | 0.239 | 0.21 | 6.326 | 39.24 | −12.96 | −140.57 | −307.24 | yes |
| 0.0 | 19.252 | 0.00 | 0.000 | 0.20 | 6.304 | 39.11 | −13.52 | −141.65 | −308.85 | yes |
| 1.0 | 19.445 | 0.13 | −0.207 | 0.18 | 6.282 | 38.97 | −14.16 | −142.90 | −310.71 | yes |
| 2.0 | 19.637 | 0.49 | −0.377 | 0.17 | 6.257 | 38.81 | −15.02 | −144.61 | −313.27 | yes |
| 3.5 | 19.926 | 1.36 | −0.603 | 0.17 | 6.243 | 38.73 | −15.38 | −145.29 | −314.29 | no |
| 5.0 | 20.215 | 2.63 | −0.797 | 0.15 | 6.220 | 38.59 | −16.20 | −146.92 | −316.72 | no |
| 7.0 | 20.600 | 4.77 | −0.979 | 0.13 | 6.197 | 38.44 | −17.16 | −148.81 | −319.55 | no |
| 9.5 | 21.081 | 7.95 | −1.119 | 0.11 | 6.177 | 38.32 | −18.21 | −150.90 | −322.69 | no |

Modes that are imaginary or under 0.1 THz are left out of the sums, and take their entropy with them. So the fit uses the longest run of volumes round the static one in which a real lowest mode keeps a third of its frequency, the share that is left out changes by under 0.05%, the cell relaxed, and the results lie on smooth curves.

The static energy is fitted by a third-order Birch–Murnaghan curve, which gives the calculated pressures within 0.02 GPa, and the phonons' free energy by a parabola, which misses it at 300 K by at most 0.106 meV per atom. Their sum F is least at the equilibrium volume. There B = V·∂²F/∂V², α = (∂s/∂V)/B with s the entropy, and Cp = Cv + T·V·B·α².

| T (K) | Volume (Å³/atom) | B (GPa) | α volume (10⁻⁶/K) | The same to first order | Cp (J/(K mol of atoms)) |
| --- | --- | --- | --- | --- | --- |
| 0 | 19.3592 | 21.2 | 0.0 | 0.0 | 0.000 |
| 50 | 19.3883 | 20.5 | 59.4 | 46.4 | 7.429 |
| 75 | 19.4211 | 19.9 | 74.1 | 56.4 | 11.442 |
| 100 | 19.4595 | 19.2 | 84.1 | 61.7 | 14.383 |
| 125 | 19.5027 | 18.4 | 92.4 | 64.8 | 16.584 |
| 150 | 19.5498 | 17.6 | 100.2 | 66.8 | 18.272 |

By 200 K the least free energy has left the volumes in the fit, and no value is given.

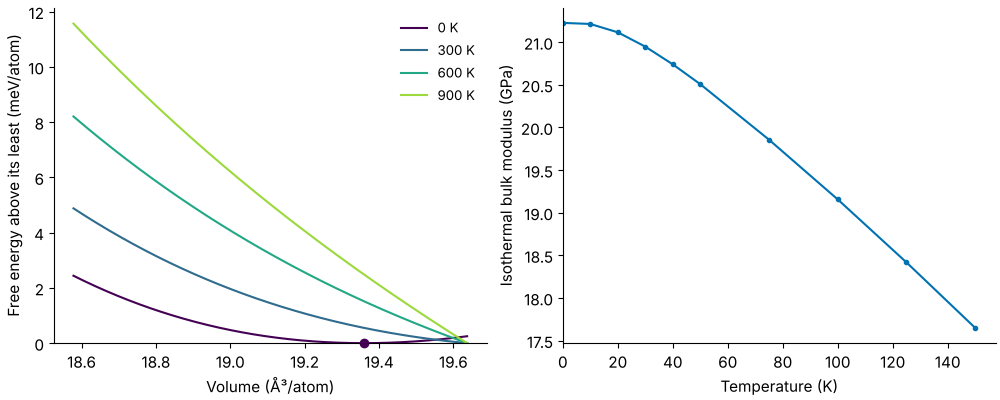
The fitted quasi-harmonic free energy of S27 against volume, each curve measured from its own lowest value, with a dot on each minimum that lies inside the range (left). The bulk modulus is the curvature at the minimum (right).

#### Error bars

The first-order calculation was repeated with a supercell of 954 atoms, a mesh of 10×10×4 and strains of ±1.0%. Its lowest mode is 0.20 THz. At 300 K the two runs give the following.

| Run | α along a (10⁻⁶/K) | along b | along c | α volume | γ = αBV/Cv | Static B (GPa) | Cp (J/(K mol of atoms)) | Entropy (J/(K mol of atoms)) |
| --- | --- | --- | --- | --- | --- | --- | --- | --- |
| Main | 11.76 | 11.81 | 47.29 | 71.27 | 0.83 | 22.33 | 22.84 | 32.26 |
| Repeated | 12.26 | 11.04 | 45.82 | 69.46 | 0.80 | 22.23 | 22.82 | 32.27 |

The route over volume ends at 150 K, so the two theories' difference there is carried to 300 K in proportion to the temperature.

| Value | Source | Arithmetic | Change |
| --- | --- | --- | --- |
| Volume expansion, first order (10⁻⁶/K) | supercell, mesh and strain | 69.46 − 71.27 | −1.81 |
| Volume expansion, first order (10⁻⁶/K) | the two theories | (100.15 − 66.81) × 300/150 | 66.68 |
| Grüneisen parameter, αBV/Cv | supercell, mesh and strain | 0.80 − 0.83 | −0.03 |
| Grüneisen parameter, αBV/Cv | the two theories | 66.68 × 0.0116, which is BV/Cv in 10⁶ K | 0.77 |
| Cp (J/(K mol of atoms)) | supercell, mesh and strain | 22.82 − 22.84 | −0.02 |
| Cp (J/(K mol of atoms)) | the expansion's bar | 2 × 66.70/71.27 × 0.49, which is Cp − Cv | 0.92 |
| Vibrational entropy (J/(K mol of atoms)) | supercell, mesh and strain | 32.27 − 32.26 | 0.01 |
| Static bulk modulus (GPa) | supercell, mesh and strain | 22.23 − 22.33 | −0.10 |

A value's bar is the root of the sum of the squares of its changes, and at least one in the last place that is printed.

### The polymorph's values

| At 300 K | Value | Error bar | The bar covers |
| --- | --- | --- | --- |
| Volume expansion, first order (10⁻⁶/K) | 71.3 | ±66.7 | supercell, mesh and strain; the two theories |
| Grüneisen parameter, αBV/Cv | 0.83 | ±0.77 | supercell, mesh and strain; the two theories |
| Cp (J/(K mol of atoms)) | 22.84 | ±0.92 | supercell, mesh and strain; the expansion's bar |
| Vibrational entropy (J/(K mol of atoms)) | 32.26 | ±0.01 | supercell, mesh and strain |
| Static bulk modulus (GPa) | 22.3 | ±0.1 | supercell, mesh and strain |
| Cp (J/(g K)) | 0.407 | ±0.016 | supercell, mesh and strain; the expansion's bar |
| Debye temperature of the hot limit, from the mean square frequency (K) | 479 | not calculated | nothing |

The linear expansion of S27 at 300 K, to first order and in 10⁻⁶/K, is:

| Run | Along a | Along b | Along c | Least principal value | Middle | Greatest |
| --- | --- | --- | --- | --- | --- | --- |
| Main | 11.8 | 11.8 | 47.3 | 11.7 | 11.8 | 47.7 |
| Repeated with other settings | 12.3 | 11.0 | 45.8 | 11.0 | 12.2 | 46.2 |

As a test, six supercells were drawn from the harmonic phonons' own distribution of displacements, with zero-point motion. This is the rms force that the harmonic constants miss in them, as a share of the whole, at the first of 100, 300 and 600 K where it passes 40%. The test's supercell is smaller than the phonons', and has harmonic constants of its own. A large share need not shift an element's mean frequency much.

| T (K) | All atoms of S27 | O | Ti | Mn | Se |
| --- | --- | --- | --- | --- | --- |
| 300 | 38% | 37% | 45% | 44% | 28% |
| 600 | 52% | 50% | 59% | 57% | 42% |

No bar covers anharmonicity beyond the quasi-harmonic level or the functional's error. The potential has no spins, so magnetic order, its heat capacity and its coupling to the lattice are left out. In S27 52% of the rms force at 600 K isn't harmonic, so its values at that temperature and above are rough. For Ti in S27 45% of the rms force isn't harmonic at 300 K, so that element's motion is rough from there. No separate long-range electric term is added to the phonons, so the splitting of longitudinal from transverse optical modes is missing at Γ and rough near it. Values above room temperature assume that the phase survives.

## Thermal conductivity of the lattice of polymorph S27

The phonons here are calculated in the learned interatomic potential that was used for the structure search.

Phonons carry heat in two ways. Each mode travels as a particle until it is scattered, which gives κ = Σ c·v·v·τ/V from its heat capacity c, group velocity v and lifetime τ. Where branches lie closer together than their widths, heat also passes between them like a wave. That second part, the coherence, comes from the terms of the Green–Kubo formula that join two different branches at one wave vector, each weighted by a Lorentzian of their difference in frequency with the sum of their widths. It is negligible in simple crystals, but its share grows with temperature, and it can dominate in large or soft cells. Both need the modes' widths, and so the cubic part of the energy.

### Polymorph S27

The structure (18 atoms in the primitive cell) is at rest in the potential, and its harmonic constants come from a supercell of 2142 atoms.

#### How anharmonic it is

Six supercells were drawn at each temperature from the harmonic phonons' own distribution of displacements, with zero-point motion and without modes under 0.3 THz. The measure is the rms of the force that the harmonic constants miss, over the rms of the whole force. The test's supercell is smaller than the phonons', and has harmonic constants of its own. Perturbation theory is taken here to be rough where that passes 0.4.

| T (K) | All atoms | O | Ti | Mn | Se |
| --- | --- | --- | --- | --- | --- |
| 100 | 0.253 | 0.225 | 0.344 | 0.312 | 0.165 |
| 300 | 0.380 | 0.367 | 0.451 | 0.445 | 0.276 |
| 600 | 0.516 | 0.504 | 0.587 | 0.571 | 0.422 |

#### Third-order force constants

Each atom of the primitive cell was moved by ±0.03 Å along each axis, together with each atom within 5.54 Å of it, in a supercell of 144 atoms. That took 26,856 supercells. From the force F on a third atom, Φ = −[F(+,+) − F(+,−) − F(−,+) + F(−,−)]/(4h²), where h is the step. The constants were kept for the 16,518 ordered sets of three atoms, the first in the primitive cell, that all lie within that range of one another. They should not depend on the order of the three, and averaging over the orders changed them by 0.78%. They should also sum to zero over any one atom, since moving the whole crystal costs nothing. The cut-off breaks that rule slightly, and restoring it changed them by 2.01%.

#### Widths

A mode decays into two others, or merges with one, at a rate given by the golden rule, and its width is that rate over 2π. The sum runs over a mesh of 400 wave vectors, of which 132 are distinct, with tetrahedra for the conservation of energy. Natural isotopes add a width that doesn't depend on temperature. Widths here are full widths in THz, and a lifetime is τ = 1/(2π × width). These are the optical modes at Γ. The rule fails for a mode that is wider than its frequency, and overstates the isotopes' width in a flat branch. No separate long-range electric term is added to the phonons, so the splitting of longitudinal from transverse optical modes is missing at Γ and rough near it.

| Mode | THz | Width at 100 K | 300 K | 600 K | From isotopes | Lifetime at 300 K (ps) |
| --- | --- | --- | --- | --- | --- | --- |
| 4 | 1.01 | 0.0048 | 0.0169 | 0.0346 | 0.0002 | 9.32 |
| 5 | 1.06 | 0.0125 | 0.0428 | 0.0871 | 0.0001 | 3.70 |
| 6 | 1.38 | 0.0095 | 0.0321 | 0.0651 | 0.0002 | 4.92 |
| 7 | 1.71 | 0.0142 | 0.0487 | 0.0990 | 0.0008 | 3.22 |
| 8 | 2.12 | 0.0425 | 0.1392 | 0.2819 | 0.0029 | 1.12 |
| 9 | 2.20 | 0.1647 | 0.6419 | 1.3312 | 0.0002 | 0.248 |
| 10 | 2.37 | 0.1418 | 0.5597 | 1.1628 | 0.0006 | 0.284 |
| 11 | 2.42 | 0.0207 | 0.0810 | 0.1678 | 0.0013 | 1.94 |
| 12 | 2.45 | 0.0417 | 0.1621 | 0.3357 | 0.0015 | 0.973 |
| 13 | 2.75 | 0.0159 | 0.0616 | 0.1282 | 0.0017 | 2.52 |
| 14 | 2.78 | 0.0096 | 0.0391 | 0.0816 | 0.0016 | 3.91 |
| 15 | 2.93 | 0.0143 | 0.0625 | 0.1311 | 0.0009 | 2.51 |
| 16 | 2.95 | 0.0168 | 0.0716 | 0.1498 | 0.0012 | 2.19 |
| 17 | 3.02 | 0.0185 | 0.0789 | 0.1651 | 0.0001 | 2.01 |
| 18 | 3.24 | 0.0350 | 0.1085 | 0.2184 | 0.0013 | 1.45 |
| 19 | 3.57 | 0.0219 | 0.0668 | 0.1343 | 0.0028 | 2.29 |
| 20 | 4.04 | 0.0170 | 0.0536 | 0.1082 | 0.0040 | 2.76 |
| 21 | 4.05 | 0.0612 | 0.2218 | 0.4568 | 0.0006 | 0.716 |
| 22 | 4.10 | 0.0136 | 0.0449 | 0.0912 | 0.0056 | 3.15 |
| 23 | 4.23 | 0.0695 | 0.2245 | 0.4547 | 0.0012 | 0.705 |
| 24 | 4.32 | 0.0794 | 0.2755 | 0.5643 | 0.0014 | 0.575 |
| 25 | 4.41 | 0.0870 | 0.2858 | 0.5797 | 0.0019 | 0.553 |
| 26 | 4.42 | 0.0872 | 0.2972 | 0.6070 | 0.0015 | 0.533 |
| 27 | 4.59 | 0.0637 | 0.2350 | 0.4938 | 0.0025 | 0.670 |
| 28 | 4.64 | 0.0909 | 0.3167 | 0.6594 | 0.0013 | 0.501 |
| 29 | 4.78 | 0.0837 | 0.2841 | 0.5814 | 0.0017 | 0.557 |
| 30 | 4.87 | 0.0987 | 0.3126 | 0.6324 | 0.0009 | 0.508 |
| 31 | 4.93 | 0.0638 | 0.2233 | 0.4563 | 0.0023 | 0.706 |
| 32 | 5.01 | 0.0573 | 0.1970 | 0.4037 | 0.0034 | 0.794 |
| 33 | 5.12 | 0.0811 | 0.2547 | 0.5139 | 0.0013 | 0.622 |
| 34 | 5.73 | 0.3304 | 1.0886 | 2.2435 | 0.0001 | 0.146 |
| 35 | 5.80 | 0.3259 | 1.0582 | 2.1710 | 0.0001 | 0.150 |
| 36 | 6.02 | 0.3167 | 0.8771 | 1.7436 | 0.0010 | 0.181 |
| 37 | 6.48 | 0.0275 | 0.0801 | 0.1600 | 0.0074 | 1.82 |
| 38 | 6.88 | 0.1099 | 0.3011 | 0.6000 | 0.0007 | 0.527 |
| 39 | 7.43 | 0.0309 | 0.0835 | 0.1657 | 0.0295 | 1.41 |
| 40 | 7.54 | 0.2066 | 0.5404 | 1.0676 | 0.0063 | 0.291 |
| 41 | 8.16 | 0.0148 | 0.0383 | 0.0753 | 0.0676 | 1.50 |
| 42 | 8.70 | 0.0070 | 0.0182 | 0.0358 | 0.1172 | 1.18 |
| 43 | 8.99 | 0.2751 | 0.7589 | 1.5182 | 0.0012 | 0.209 |
| 44 | 9.39 | 0.1361 | 0.3519 | 0.6989 | 0.0037 | 0.448 |
| 45 | 9.43 | 0.1235 | 0.3243 | 0.6464 | 0.0017 | 0.488 |
| 46 | 11.35 | 0.5478 | 1.8033 | 3.6840 | 0.0003 | 0.0882 |
| 47 | 12.50 | 0.3397 | 1.2747 | 2.6601 | 0.0084 | 0.124 |
| 48 | 12.52 | 0.3267 | 1.2417 | 2.5939 | 0.0124 | 0.127 |
| 49 | 13.17 | 0.4198 | 0.8831 | 1.6871 | 0.0006 | 0.180 |
| 50 | 13.94 | 0.3933 | 0.9138 | 1.7729 | 0.0082 | 0.173 |
| 51 | 14.10 | 0.1972 | 0.4685 | 0.9172 | 0.0011 | 0.339 |
| 52 | 15.20 | 0.2194 | 0.4705 | 0.9000 | 0.0111 | 0.330 |
| 53 | 15.78 | 0.8547 | 1.8133 | 3.4587 | 0.0003 | 0.0878 |
| 54 | 21.65 | 0.4528 | 0.7062 | 1.2402 | 0.0000 | 0.225 |

Over the whole mesh at 300 K, with the branches numbered by frequency and the means weighted by heat capacity:

| Branch | Mean THz | Heat capacity (kJ/(m³ K)) | Mean speed (km/s) | Mean width (THz) | Particle conductivity (mW/(m K)) |
| --- | --- | --- | --- | --- | --- |
| 1 | 0.98 | 39.7 | 0.785 | 0.0226 | 164.4 |
| 2 | 1.11 | 39.6 | 0.617 | 0.0294 | 74.6 |
| 3 | 1.38 | 39.6 | 0.863 | 0.0397 | 93.8 |
| 4 | 1.53 | 39.6 | 0.821 | 0.0353 | 65.1 |
| 5 | 1.79 | 39.6 | 1.115 | 0.0804 | 65.3 |
| 6 | 1.99 | 39.5 | 0.958 | 0.0906 | 54.1 |
| 7 | 2.20 | 39.4 | 0.664 | 0.0943 | 20.5 |
| 8 | 2.39 | 39.4 | 0.665 | 0.1439 | 25.9 |
| 9 | 2.53 | 39.3 | 0.608 | 0.1538 | 7.6 |
| 10 | 2.65 | 39.3 | 0.404 | 0.1052 | 5.4 |
| 11 | 2.76 | 39.2 | 0.641 | 0.1403 | 9.5 |
| 12 | 2.85 | 39.2 | 0.547 | 0.1094 | 11.4 |
| 13 | 3.02 | 39.1 | 0.839 | 0.1316 | 20.4 |
| 14 | 3.14 | 39.0 | 0.630 | 0.1248 | 10.7 |
| 15 | 3.23 | 39.0 | 0.657 | 0.1121 | 12.1 |
| 16 | 3.33 | 38.9 | 0.682 | 0.1253 | 12.5 |
| 17 | 3.45 | 38.8 | 0.606 | 0.1359 | 7.2 |
| 18 | 3.55 | 38.8 | 0.672 | 0.1396 | 9.3 |
| 19 | 3.67 | 38.7 | 0.749 | 0.1239 | 12.5 |
| 20 | 3.81 | 38.6 | 0.788 | 0.1162 | 15.0 |
| 21 | 3.95 | 38.5 | 0.493 | 0.1381 | 5.9 |
| 22 | 4.04 | 38.5 | 0.385 | 0.1430 | 3.0 |
| 23 | 4.13 | 38.4 | 0.333 | 0.1412 | 2.2 |
| 24 | 4.21 | 38.4 | 0.472 | 0.1691 | 4.4 |
| 25 | 4.29 | 38.3 | 0.406 | 0.1719 | 3.2 |
| 26 | 4.38 | 38.2 | 0.550 | 0.1706 | 5.4 |
| 27 | 4.51 | 38.2 | 0.714 | 0.1805 | 8.4 |
| 28 | 4.59 | 38.1 | 0.547 | 0.1907 | 4.4 |
| 29 | 4.79 | 37.9 | 0.397 | 0.2273 | 1.7 |
| 30 | 4.93 | 37.8 | 0.573 | 0.2426 | 3.5 |
| 31 | 5.22 | 37.6 | 1.066 | 0.3992 | 7.3 |
| 32 | 5.41 | 37.4 | 1.214 | 0.4074 | 9.1 |
| 33 | 6.08 | 36.8 | 1.678 | 0.5704 | 13.9 |
| 34 | 6.59 | 36.3 | 1.560 | 0.5310 | 14.1 |
| 35 | 6.92 | 36.0 | 2.095 | 0.6545 | 17.2 |
| 36 | 7.18 | 35.7 | 1.454 | 0.4584 | 12.1 |
| 37 | 7.51 | 35.4 | 0.743 | 0.5017 | 3.5 |
| 38 | 7.66 | 35.2 | 1.038 | 0.4824 | 14.5 |
| 39 | 8.08 | 34.7 | 1.214 | 0.3922 | 17.0 |
| 40 | 8.35 | 34.4 | 0.731 | 0.2070 | 8.3 |
| 41 | 8.69 | 34.0 | 1.305 | 0.2604 | 20.5 |
| 42 | 8.86 | 33.8 | 1.003 | 0.4232 | 6.7 |
| 43 | 9.21 | 33.4 | 1.187 | 0.3881 | 9.1 |
| 44 | 9.38 | 33.1 | 1.022 | 0.3386 | 6.7 |
| 45 | 9.88 | 32.5 | 2.721 | 0.4469 | 42.4 |
| 46 | 10.54 | 31.6 | 2.430 | 0.7120 | 23.6 |
| 47 | 11.26 | 30.6 | 2.210 | 0.7915 | 14.1 |
| 48 | 11.63 | 30.1 | 2.150 | 0.7249 | 13.0 |
| 49 | 13.34 | 27.6 | 2.397 | 0.8633 | 11.9 |
| 50 | 13.87 | 26.8 | 1.694 | 0.8477 | 7.2 |
| 51 | 14.88 | 25.3 | 1.766 | 0.7688 | 12.9 |
| 52 | 15.17 | 24.9 | 1.358 | 0.7786 | 5.8 |
| 53 | 18.49 | 20.0 | 4.394 | 0.9361 | 31.5 |
| 54 | 20.79 | 17.0 | 1.615 | 0.7114 | 3.9 |

The heat capacity comes to 1.93 MJ/(m³ K), and the last column to 1.07 W/(m K). The mean mode moves at 1.02 km/s and has a width of 0.29 THz, against a mean spacing between branches of 21.64/54 = 0.40 THz. Weighted by the particle conductivity, the median speed is 1.87 km/s, the median lifetime 2.5 ps and the median mean free path 3.1 nm.

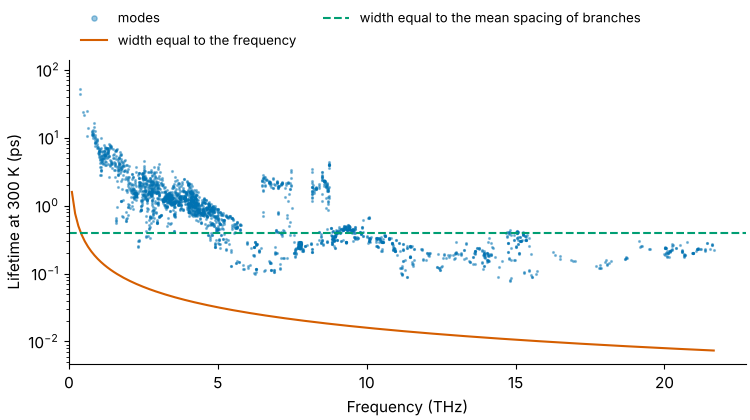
The lifetimes at 300 K of 2,500 modes of S27, picked at random from the mesh's distinct wave vectors. Modes below the dashed line overlap their neighbours, as do some above it where branches crowd. Below the solid line a mode would hardly oscillate, and none of those drawn lies there.

#### The conductivity

Conductivities are in W/(m K). x, y and z are the Cartesian axes in which the conventional cell's unit vectors are a = (1.000, 0.000, 0.000), b = (0.000, 1.000, 0.000), c = (−0.140, 0.000, 0.990).

| T (K) | xx | yy | zz | yz | xz | xy | Mean as particles | Mean between branches | Mean in total | Width ÷ frequency, capped at 100%, mean by heat capacity |
| --- | --- | --- | --- | --- | --- | --- | --- | --- | --- | --- |
| 50 | 7.764 | 8.330 | 1.415 | 0.000 | 0.103 | 0.000 | 5.705 | 0.131 | 5.837 | 0.4% |
| 100 | 4.011 | 4.311 | 0.602 | 0.000 | 0.032 | 0.000 | 2.690 | 0.285 | 2.975 | 1.3% |
| 150 | 3.101 | 3.331 | 0.414 | 0.000 | 0.019 | 0.000 | 1.901 | 0.381 | 2.282 | 2.2% |
| 200 | 2.636 | 2.826 | 0.335 | 0.000 | 0.014 | 0.000 | 1.501 | 0.431 | 1.932 | 3.0% |
| 300 | 2.105 | 2.250 | 0.271 | 0.000 | 0.010 | 0.000 | 1.065 | 0.477 | 1.542 | 4.7% |
| 400 | 1.797 | 1.916 | 0.248 | 0.000 | 0.008 | 0.000 | 0.825 | 0.496 | 1.320 | 6.3% |
| 500 | 1.594 | 1.696 | 0.239 | 0.000 | 0.007 | 0.000 | 0.671 | 0.505 | 1.176 | 7.9% |
| 600 | 1.450 | 1.540 | 0.237 | 0.000 | 0.006 | 0.000 | 0.565 | 0.510 | 1.076 | 9.5% |
| 750 | 1.297 | 1.375 | 0.239 | 0.000 | 0.006 | 0.000 | 0.456 | 0.514 | 0.970 | 11.9% |
| 900 | 1.190 | 1.259 | 0.243 | 0.000 | 0.006 | 0.000 | 0.382 | 0.515 | 0.897 | 14.3% |

At 300 K the principal values are 0.271, 2.11 and 2.25, and the terms between branches give 31% of the mean. From 300 to 600 K the mean goes as T to the power −0.52, where particles with a classical heat capacity would give −1. The value at 50 K hangs on few modes, and is the least sure.

With the heat capacity C, the mean conductivity gives the diffusivity κ/C, which sets how fast a change of temperature spreads, and the effusivity √(κC), which sets how much heat a surface takes up.

| T (K) | κ (W/(m K)) | C (MJ/(m³ K)) | Diffusivity (mm²/s) | Effusivity (W √s/(m² K)) |
| --- | --- | --- | --- | --- |
| 100 | 2.97 | 1.22 | 2.43 | 1910 |
| 300 | 1.54 | 1.93 | 0.800 | 1720 |
| 600 | 1.08 | 2.09 | 0.516 | 1500 |

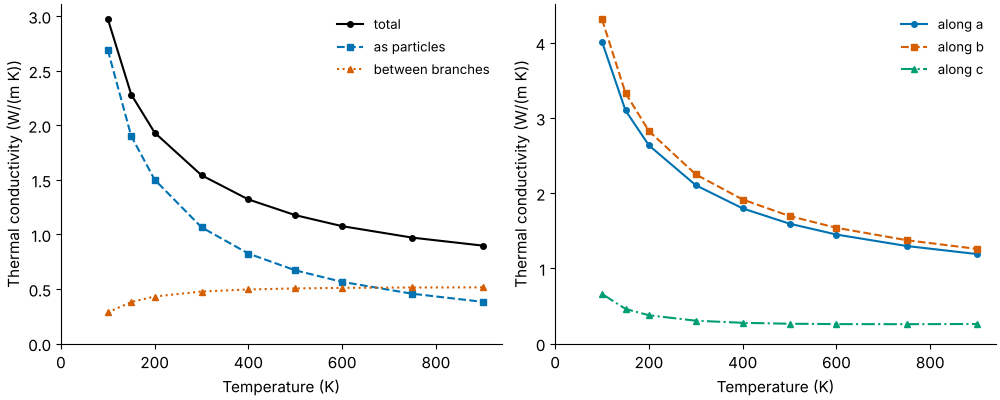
The lattice's thermal conductivity of S27, from the first run (on a mesh, with Lorentzian lines), as the mean over directions with its two parts (left), and in total along the conventional cell's axes (right).

#### Which phonons carry it

| Frequency (THz) | Particle conductivity at 300 K (mW/(m K)) |
| --- | --- |
| 0.00 to 1.08 | 269.2 |
| 1.08 to 2.17 | 259.5 |
| 2.17 to 3.25 | 114.3 |
| 3.25 to 4.33 | 73.9 |
| 4.33 to 5.41 | 32.4 |
| 5.41 to 6.50 | 18.3 |
| 6.50 to 7.58 | 54.6 |
| 7.58 to 8.66 | 46.7 |
| 8.66 to 9.75 | 57.1 |
| 9.75 to 10.83 | 39.1 |
| 10.83 to 11.91 | 22.0 |
| 11.91 to 12.99 | 7.9 |
| 12.99 to 14.08 | 14.1 |
| 14.08 to 15.16 | 16.8 |
| 15.16 to 16.24 | 4.7 |
| 16.24 to 17.33 | 10.6 |
| 17.33 to 18.41 | 7.0 |
| 18.41 to 19.49 | 10.3 |
| 19.49 to 20.57 | 3.7 |
| 20.57 to 21.66 | 3.0 |

| Mean free path up to (nm) | Share of the particle conductivity |
| --- | --- |
| 0.24 | 0.6% |
| 0.48 | 4.7% |
| 0.96 | 19.6% |
| 1.9 | 40.4% |
| 3.9 | 53.2% |
| 7.7 | 66.3% |
| 15 | 80.7% |
| 31 | 92.6% |
| 62 | 93.4% |

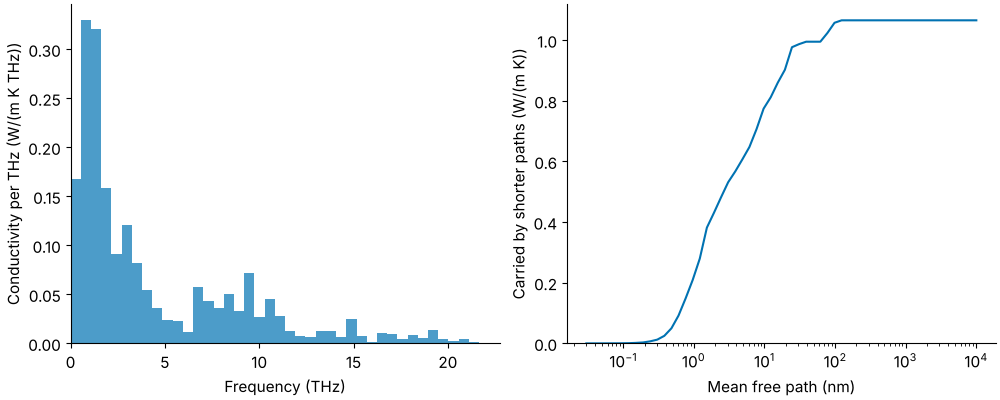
Which phonons of S27 carry the particle part of the conductivity at 300 K, by frequency (left) and accumulated over mean free path (right). Half of it comes from under 2.2 THz, and half from paths shorter than 3.1 nm.

Walls a distance L apart add a rate of about v/L to each mode. This is the mean conductivity with them, taking the terms between branches as unchanged, beside that of an isotopically pure crystal.

| T (K) | Large crystal | L = 10 nm | L = 30 nm | L = 100 nm | L = 1,000 nm | No isotopes |
| --- | --- | --- | --- | --- | --- | --- |
| 100 | 2.97 | 1.29 | 1.80 | 2.32 | 2.85 | 3.06 |
| 300 | 1.54 | 1.19 | 1.35 | 1.46 | 1.53 | 1.56 |
| 600 | 1.08 | 0.952 | 1.01 | 1.05 | 1.07 | 1.08 |

#### Convergence

At 300 K, as means over directions in W/(m K):

| Run | Wave vectors | Range of the constants (Å) | As particles | Between branches | Total |
| --- | --- | --- | --- | --- | --- |
| Main | 400 | 5.54 | 1.065 | 0.477 | 1.542 |
| Coarser mesh | 147 | 5.54 | 1.060 | 0.409 | 1.469 |
| Coarser mesh and shorter range | 147 | 4.54 | 1.092 | 0.408 | 1.500 |

The runs' differences give an error bar on the mean at 300 K. Where the finer mesh gives more, what a mesh misses is taken to go as its spacing.

| Source | Arithmetic | Change (W/(m K)) |
| --- | --- | --- |
| Mesh, carried on to an endless one | (1.542 − 1.469)/(∛(400/147) − 1) | 0.184 |
| Range of the constants | 1.500 − 1.469 | 0.031 |

The root of the sum of their squares is 0.187 W/(m K).

A finite mesh misses the longest sound waves, and relaxation times treat collisions that keep the crystal momentum as if they resisted the flow. Both tend to make the value too low, and leaving out four-phonon scattering and defects makes it too high.

### The polymorph's values

At 300 K the mean is 1.54 ± 0.19 W/(m K). That bar is the mean's alone, and covers the mesh and the range of the third-order constants, but those constants weren't tested against DFT for S27. It doesn't cover the harmonic supercell's size, four-phonon scattering, the shift of frequencies with temperature or defects, which may matter more.

At 300 K S27 conducts 2.11, 2.25 and 0.304 W/(m K) along its conventional axes a, b and c. Half of its particle part comes from mean free paths under 3.1 nm, and grains of 30 nm would bring the mean down to 1.35 W/(m K).

A screw axis or glide plane pairs bands on the zone's faces. Where the mesh has points there, their heat can be counted as coherence, so that share may be too high and the particle part too low. The total is hardly affected, but the figures for grains and free paths rest on the particle part. The formula for the coherence counts beating within one layer, chain or molecular unit as flow, even where no force joins that unit to the next. So it can overstate the conductivity across weak bonds, and with it the mean, which the bar doesn't cover. The potential has no spins, so magnetic order, its heat capacity and its coupling to the lattice are left out. In S27 52% of the rms force at 600 K isn't harmonic, so its values at that temperature and above are rough. For Ti in S27 45% of the rms force isn't harmonic at 300 K, so that element's motion is rough from there. No separate long-range electric term is added to the phonons, so the splitting of longitudinal from transverse optical modes is missing at Γ and rough near it. The values are for a perfect crystal, and assume that the phase survives at each temperature.

The mesh misses the longest sound waves, which its part of the bar doesn't cover. In other structures that left the conductivity too low as a rule, most of all when cold.

## Inelastic neutron scattering of polymorph S27

The phonons here are calculated in the learned interatomic potential that was used for the structure search.

A neutron that creates a phonon loses that phonon's energy, so the scattering at each momentum transfer Q maps the spectrum. For one mode of angular frequency ω and eigenvector e, the strength is |Σ b·exp(−Q·U·Q/2)·(Q·e)/√m|²·(n + 1)·ħ/(2ω). Σ runs over the primitive cell's N atoms, b is the natural element's coherent scattering length in pymatgen's table, U the atom's mean square displacement, m its mass and n the mode's occupation. The dynamical matrix is taken at Q with the atoms' positions in its phases, so e already holds the phase factor through which the atoms interfere. S(Q, E) is the sum of the strengths in an energy bin, averaged over the directions of Q, and divided by N and by the bin's width. Modes under 0.1 THz are left out.

### Polymorph S27

The phonons are the learned potential's, from a supercell of 2142 atoms. In each of 40 shells of Q, 0.25 1/Å thick, 100 vectors were drawn at random. The table gives S(Q, E) in thousandths of fm² per meV and atom, averaged over ranges of Q in 1/Å. Empty rows are skipped. Below the optical modes the scattering comes from few of the vectors, and is the least sure. Warming fills the low modes, but its thermal factor also weakens every one-phonon line, so the warm spectrum can lie under the cold one at high energies.

| Energy (meV) | 20 K, Q 0 to 2 | 20 K, Q 2 to 4 | 20 K, Q 4 to 6 | 20 K, Q 6 to 8 | 20 K, Q 8 to 10 | 300 K, Q 2 to 10 |
| --- | --- | --- | --- | --- | --- | --- |
| 0.0 to 2.3 | 0.5 | 6.5 | 21.6 | 78.1 | 122.6 | 298.8 |
| 2.3 to 4.7 | 4.7 | 44.5 | 111.8 | 209.2 | 337.5 | 478.4 |
| 4.7 to 7.0 | 5.6 | 61.5 | 140.6 | 245.8 | 397.9 | 436.9 |
| 7.0 to 9.3 | 4.8 | 39.3 | 99.2 | 171.7 | 279.3 | 256.5 |
| 9.3 to 11.6 | 6.9 | 40.4 | 105.3 | 195.8 | 290.7 | 274.5 |
| 11.6 to 14.0 | 4.3 | 25.6 | 70.2 | 129.0 | 207.8 | 158.7 |
| 14.0 to 16.3 | 3.0 | 23.4 | 60.8 | 111.0 | 164.4 | 118.0 |
| 16.3 to 18.6 | 3.2 | 32.1 | 83.4 | 150.8 | 223.1 | 137.9 |
| 18.6 to 20.9 | 1.5 | 16.9 | 45.7 | 85.2 | 123.9 | 81.0 |
| 20.9 to 23.3 | 0.6 | 6.8 | 18.7 | 34.1 | 51.9 | 31.2 |
| 23.3 to 25.6 | 0.3 | 3.5 | 10.7 | 21.3 | 32.0 | 18.6 |
| 25.6 to 27.9 | 0.8 | 5.2 | 13.7 | 29.6 | 40.6 | 19.4 |
| 27.9 to 30.2 | 0.9 | 6.1 | 17.1 | 32.3 | 42.8 | 19.6 |
| 30.2 to 32.6 | 1.0 | 10.6 | 26.0 | 49.9 | 77.8 | 36.2 |
| 32.6 to 34.9 | 0.8 | 5.1 | 15.8 | 27.1 | 39.3 | 16.7 |
| 34.9 to 37.2 | 1.6 | 12.7 | 34.9 | 62.2 | 83.0 | 39.9 |
| 37.2 to 39.6 | 1.5 | 13.8 | 33.6 | 60.3 | 90.7 | 45.3 |
| 39.6 to 41.9 | 0.7 | 5.1 | 14.0 | 22.5 | 34.5 | 16.7 |
| 41.9 to 44.2 | 0.8 | 5.9 | 13.3 | 22.6 | 32.4 | 16.1 |
| 44.2 to 46.5 | 0.7 | 4.2 | 10.0 | 18.8 | 28.1 | 13.2 |
| 46.5 to 48.9 | 0.5 | 2.8 | 7.3 | 13.8 | 21.4 | 9.5 |
| 48.9 to 51.2 | 0.2 | 0.9 | 2.4 | 4.7 | 7.4 | 3.1 |
| 51.2 to 53.5 | 0.3 | 1.6 | 3.8 | 6.0 | 10.7 | 4.6 |
| 53.5 to 55.8 | 0.6 | 2.9 | 7.9 | 11.2 | 18.5 | 8.9 |
| 55.8 to 58.2 | 1.1 | 5.7 | 12.4 | 23.1 | 34.0 | 16.8 |
| 58.2 to 60.5 | 0.3 | 1.9 | 5.6 | 10.5 | 14.8 | 7.2 |
| 60.5 to 62.8 | 1.2 | 5.1 | 13.2 | 25.5 | 38.9 | 17.9 |
| 62.8 to 65.1 | 0.4 | 2.3 | 6.6 | 12.2 | 19.2 | 8.7 |
| 65.1 to 67.5 | 0.1 | 0.1 | 0.7 | 1.3 | 1.8 | 0.9 |
| 67.5 to 69.8 | 0.0 | 0.2 | 0.3 | 0.8 | 1.9 | 0.7 |
| 69.8 to 72.1 | 0.0 | 0.3 | 0.3 | 1.2 | 1.8 | 0.8 |
| 72.1 to 74.4 | 0.0 | 0.3 | 0.8 | 1.0 | 1.8 | 0.8 |
| 74.4 to 76.8 | 0.1 | 0.3 | 1.3 | 1.6 | 2.7 | 1.2 |
| 76.8 to 79.1 | 0.1 | 0.5 | 1.3 | 3.0 | 3.0 | 1.6 |
| 79.1 to 81.4 | 0.2 | 0.8 | 1.9 | 4.0 | 3.9 | 2.2 |
| 81.4 to 83.8 | 0.3 | 1.3 | 3.8 | 5.3 | 8.9 | 4.0 |
| 83.8 to 86.1 | 0.4 | 1.7 | 4.7 | 7.9 | 12.0 | 5.4 |
| 86.1 to 88.4 | 0.3 | 1.0 | 2.2 | 4.9 | 8.7 | 3.4 |
| 88.4 to 90.7 | 0.2 | 0.4 | 1.6 | 3.0 | 4.1 | 1.9 |

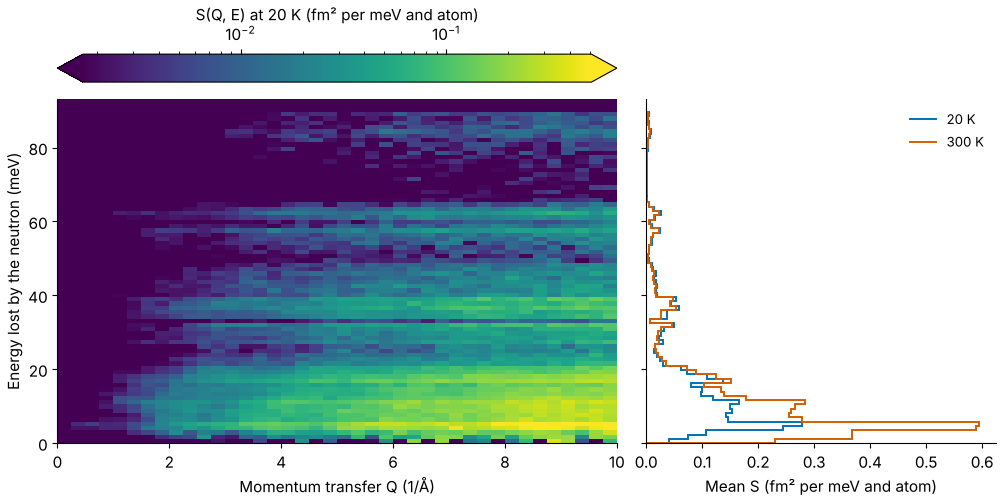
The coherent one-phonon scattering by a powder of S27 at 20 K (left, on a logarithmic scale), and its mean over Q from 2 to 10 1/Å at two temperatures (right). The speckle comes from sampling 100 vectors in each shell of Q.

These are the peaks of the mean spectrum at 20 K. A peak is a bin, 1.16 meV wide, that stands over three combined standard errors above the dip between it and any higher one. The search starts after the first bin that lies wholly above 0.1 THz, and at most the ten highest are listed.

| Energy (meV) | THz | S (fm² per meV and atom) | Standard error of S over ten batches of directions |
| --- | --- | --- | --- |
| 5.2 | 1.27 | 0.2777 | ±0.0067 |
| 11.1 | 2.67 | 0.1664 | ±0.0033 |
| 16.9 | 4.08 | 0.1366 | ±0.0025 |
| 27.3 | 6.61 | 0.0298 | ±0.0005 |
| 32.0 | 7.73 | 0.0501 | ±0.0014 |
| 36.6 | 8.86 | 0.0586 | ±0.0021 |
| 39.0 | 9.42 | 0.0540 | ±0.0011 |
| 45.9 | 11.11 | 0.0168 | ±0.0008 |
| 57.6 | 13.92 | 0.0246 | ±0.0009 |
| 62.2 | 15.05 | 0.0260 | ±0.0009 |

### Limits

As a test, six supercells were drawn from the harmonic phonons' own distribution of displacements, with zero-point motion. This is the rms force that the harmonic constants miss in them, as a share of the whole, at the first of 100, 300 and 600 K where it passes 40%. The test's supercell is smaller than the phonons', and has harmonic constants of its own. A large share need not shift an element's mean frequency much.

| T (K) | All atoms of S27 | O | Ti | Mn | Se |
| --- | --- | --- | --- | --- | --- |
| 300 | 38% | 37% | 45% | 44% | 28% |
| 600 | 52% | 50% | 59% | 57% | 42% |

The bars cover the sampling alone. Incoherent scattering, absorption, scattering by several phonons and the modes' widths are left out, as is which Q and E an instrument can reach. In S27 52% of the rms force at 600 K isn't harmonic, so its values at that temperature and above are rough. For Ti in S27 45% of the rms force isn't harmonic at 300 K, so that element's motion is rough from there. No separate long-range electric term is added to the phonons, so the splitting of longitudinal from transverse optical modes is missing at Γ and rough near it. The potential has no spins, and magnetic scattering is left out.

## Powder patterns and thermal motion of polymorph S27

DFT here is VASP in r²SCAN+rVV10.

The phonons here are calculated in the learned interatomic potential that was used for the structure search.

A powder pattern is how a laboratory would recognise the phase. The lines' places follow from the cell by Bragg's law, λ = 2d sin θ, and their strengths from the structure factor F = Σ f·exp(−2π² g·U·g)·exp(2πi g·r), summed over the atoms. Here g is the reciprocal vector of length 1/d, r an atom's place, U its tensor of mean square displacements, and f its scattering strength. For X-rays f starts at the atomic number and falls with sin θ/λ, and for neutrons it's a fixed length, which doesn't grow with the atomic number. Both come from standard tables for neutral, natural atoms. The wavelength is set to λ = 1.5406 Å (copper Kα₁) throughout.

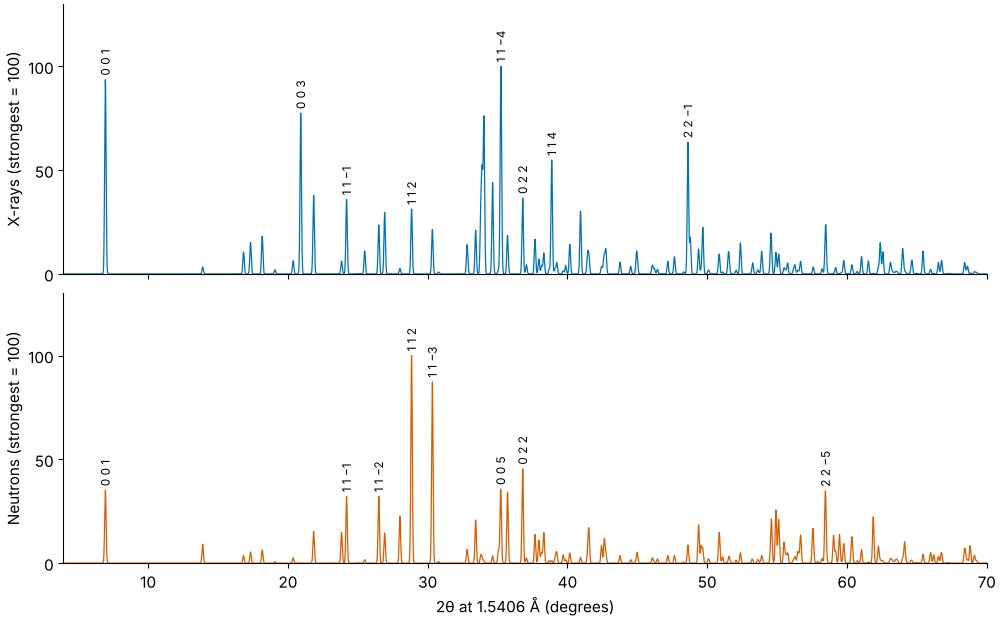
The calculated powder pattern of S27, for X-rays (top) and neutrons (bottom). Lines are given a full width of 0.12°, and some strong peaks are labelled, in the conventional cell of S27, by the reflection that adds the most at their top.

### Polymorph S27

DFT's static cell, in P2_1, has a = 5.290, b = 5.261 and c = 12.677 Å, with α = 90.0°, β = 97.8° and γ = 90.0°. The thermal strain comes from the learned potential's phonons in twelve strained cells. To first order it is the elastic compliance times Σ E·γ/V, where E is a mode's energy with its zero-point part, γ its Grüneisen tensor and V the volume. At 300 K that gives 0.45%, 0.46% and 1.36% along a, b and c. The cell then has a = 5.314, b = 5.285 and c = 12.849 Å, with α = 90.0°, β = 97.7° and γ = 90.0°, which is 2.3% larger in volume. The fractional coordinates are left as DFT's.

#### Thermal motion

An atom of mass m has U = Σ E·e·e*/(m·ω²), averaged over the mesh's wave vectors and summed over the branches, where E is a mode's energy with its zero-point part and e the atom's part of its eigenvector. These come from the learned potential's harmonic phonons, on a mesh of 12×14×6. A finite mesh misses a little of the longest waves' motion. At 300 K the distinct sites have the following, in Å², with B = 8π²U for the mean.

| Element and Wyckoff letter | x | y | z | Least U | Middle | Greatest | Mean U | B |
| --- | --- | --- | --- | --- | --- | --- | --- | --- |
| O a | 0.4260 | 0.3573 | 0.9998 | 0.0043 | 0.0065 | 0.0148 | 0.0085 | 0.67 |
| O a | 0.9246 | 0.2077 | 0.9987 | 0.0043 | 0.0065 | 0.0145 | 0.0084 | 0.67 |
| Ti a | 0.2494 | 0.0324 | 0.0002 | 0.0067 | 0.0070 | 0.0122 | 0.0086 | 0.68 |
| Mn a | 0.7954 | 0.0317 | 0.1431 | 0.0093 | 0.0107 | 0.0155 | 0.0119 | 0.94 |
| Mn a | 0.2986 | 0.5351 | 0.1474 | 0.0091 | 0.0102 | 0.0182 | 0.0125 | 0.99 |
| Se a | 0.6595 | 0.1262 | 0.5923 | 0.0181 | 0.0197 | 0.0240 | 0.0206 | 1.63 |
| Se a | 0.2693 | 0.3052 | 0.5383 | 0.0153 | 0.0241 | 0.0316 | 0.0237 | 1.87 |
| Se a | 0.8168 | 0.5301 | 0.2068 | 0.0096 | 0.0100 | 0.0110 | 0.0102 | 0.80 |
| Se a | 0.3135 | 0.0380 | 0.2060 | 0.0092 | 0.0104 | 0.0113 | 0.0103 | 0.81 |

| T (K) | Mean U of O | Mean U of Ti | Mean U of Mn | Mean U of Se |
| --- | --- | --- | --- | --- |
| 0 | 0.0032 | 0.0020 | 0.0026 | 0.0023 |
| 100 | 0.0043 | 0.0035 | 0.0047 | 0.0058 |
| 200 | 0.0062 | 0.0060 | 0.0083 | 0.0109 |
| 300 | 0.0085 | 0.0086 | 0.0122 | 0.0162 |
| 400 | 0.0109 | 0.0113 | 0.0161 | 0.0215 |
| 600 | 0.0158 | 0.0168 | 0.0240 | 0.0321 |
| 900 | 0.0234 | 0.0251 | 0.0359 | 0.0481 |

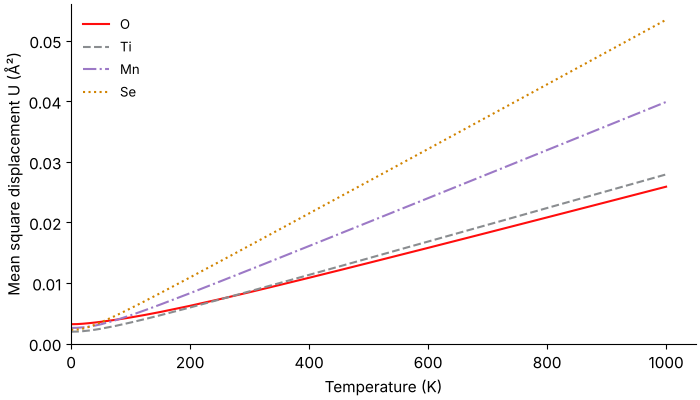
The harmonic mean square displacement along one direction in S27, averaged over directions and over each element's atoms. What remains at 0 K is zero-point motion.

#### The strongest X-ray line, worked through

For 0 0 1, d = 12.7325 Å, so 2θ = 6.94° and sin θ/λ = 0.0393 per Å. Each element's sum is over its atoms in the calculated cell of 18, and holds their phases and thermal factors.

| Element | f (electrons) | Sum, real part | Imaginary part |
| --- | --- | --- | --- |
| O | 7.87 | 3.993 | 0.000 |
| Ti | 21.47 | 1.997 | 0.000 |
| Mn | 24.54 | 2.441 | 0.000 |
| Se | 33.55 | −2.525 | 0.000 |

Adding f times each sum gives |F| = 49.5 electrons. The line's strength is |F|² times the number of equivalent reflections, 2, times the Lorentz and polarisation factor (1 + cos²2θ)/(sin²θ·cos θ) = 543.4. Neutrons have the same form without the factor 1 + cos²2θ.

#### Lines

From 2θ = 3.1° to 70°, 144 distinct reflections reach 1% of the strongest for X-rays or for neutrons. Reflections that overlap are listed apart.

| h k l | d (Å) | 2θ (°) | Equivalents | X-ray F (electrons) | X-ray strength (strongest = 100) | Neutron F (fm) | Neutron strength (strongest = 100) |
| --- | --- | --- | --- | --- | --- | --- | --- |
| 0 0 1 | 12.7325 | 6.94 | 2 | 49.5 | 100.0 | 12.9 | 35.1 |
| 0 0 2 | 6.3662 | 13.90 | 2 | 19.0 | 3.6 | 13.1 | 9.1 |
| 1 0 0 | 5.2660 | 16.82 | 2 | 40.8 | 11.3 | 10.0 | 3.6 |
| 1 0 −1 | 5.1151 | 17.32 | 2 | 50.3 | 16.2 | 12.5 | 5.4 |
| 0 1 1 | 4.8815 | 18.16 | 4 | 40.9 | 19.4 | 10.0 | 6.3 |
| 1 0 1 | 4.6505 | 19.07 | 2 | 20.0 | 2.1 | 5.3 | 0.8 |
| 1 0 −2 | 4.3554 | 20.37 | 2 | 38.5 | 6.8 | 10.0 | 2.5 |
| 0 0 3 | 4.2442 | 20.91 | 2 | 138.1 | 82.7 | 2.6 | 0.2 |
| 0 1 2 | 4.0665 | 21.84 | 4 | 71.3 | 40.4 | 18.7 | 15.2 |
| 1 1 0 | 3.7304 | 23.83 | 4 | 31.6 | 6.6 | 20.1 | 14.9 |
| 1 1 −1 | 3.6756 | 24.19 | 4 | 77.4 | 38.3 | 30.0 | 32.2 |
| 1 1 1 | 3.4914 | 25.49 | 4 | 45.2 | 11.7 | 7.2 | 1.7 |
| 1 1 −2 | 3.3612 | 26.50 | 4 | 69.0 | 25.2 | 32.7 | 32.2 |
| 0 1 3 | 3.3093 | 26.92 | 4 | 78.6 | 31.6 | 22.3 | 14.6 |
| 0 0 4 | 3.1831 | 28.01 | 2 | 34.7 | 2.8 | 40.9 | 22.6 |
| 1 1 2 | 3.0927 | 28.85 | 4 | 87.0 | 33.4 | 62.5 | 100.0 |
| 1 1 −3 | 2.9444 | 30.33 | 4 | 75.9 | 22.8 | 61.3 | 87.4 |
| 1 0 −4 | 2.9023 | 30.78 | 2 | 23.5 | 1.1 | 8.1 | 0.7 |
| 0 1 4 | 2.7268 | 32.82 | 4 | 67.1 | 15.1 | 18.2 | 6.6 |
| 1 1 3 | 2.6783 | 33.43 | 4 | 83.7 | 22.5 | 32.7 | 20.8 |
| 2 0 −1 | 2.6501 | 33.80 | 2 | 139.6 | 30.6 | 19.7 | 3.7 |
| 0 2 0 | 2.6427 | 33.89 | 2 | 175.3 | 47.9 | 15.8 | 2.4 |
| 2 0 0 | 2.6330 | 34.02 | 2 | 226.3 | 79.2 | 10.0 | 0.9 |
| 0 2 1 | 2.5875 | 34.64 | 4 | 125.7 | 47.0 | 13.9 | 3.5 |
| 2 0 −2 | 2.5576 | 35.06 | 2 | 37.6 | 2.0 | 26.6 | 6.3 |
| 0 0 5 | 2.5465 | 35.21 | 2 | 176.7 | 44.8 | 57.2 | 28.8 |
| 1 1 −4 | 2.5440 | 35.25 | 4 | 154.8 | 68.6 | 21.8 | 8.3 |
| 2 0 1 | 2.5123 | 35.71 | 2 | 119.2 | 19.8 | 63.2 | 34.2 |
| 0 2 2 | 2.4407 | 36.79 | 4 | 122.4 | 39.0 | 52.9 | 45.5 |
| 1 0 −5 | 2.4238 | 37.06 | 2 | 60.9 | 4.8 | 17.4 | 2.4 |
| 2 0 −3 | 2.3857 | 37.68 | 2 | 120.1 | 17.8 | 42.1 | 13.8 |
| 2 1 −1 | 2.3690 | 37.95 | 4 | 56.3 | 7.7 | 26.8 | 11.1 |
| 1 2 0 | 2.3619 | 38.07 | 4 | 10.7 | 0.3 | 9.1 | 1.3 |
| 2 1 0 | 2.3568 | 38.16 | 4 | 42.0 | 4.2 | 17.6 | 4.7 |
| 1 2 −1 | 2.3478 | 38.31 | 4 | 67.1 | 10.7 | 31.1 | 14.6 |
| 2 0 2 | 2.3252 | 38.69 | 2 | 46.7 | 2.5 | 12.7 | 1.2 |
| 1 1 4 | 2.3150 | 38.87 | 4 | 159.4 | 58.6 | 9.0 | 1.2 |
| 2 1 −2 | 2.3022 | 39.10 | 4 | 33.5 | 2.6 | 10.2 | 1.5 |
| 1 2 1 | 2.2976 | 39.18 | 4 | 17.2 | 0.7 | 14.3 | 3.0 |
| 0 1 5 | 2.2941 | 39.24 | 4 | 49.3 | 5.5 | 15.8 | 3.6 |
| 2 1 1 | 2.2690 | 39.69 | 4 | 26.7 | 1.6 | 16.7 | 4.0 |
| 1 2 −2 | 2.2593 | 39.87 | 4 | 44.3 | 4.3 | 10.8 | 1.6 |
| 0 2 3 | 2.2433 | 40.16 | 4 | 84.0 | 15.2 | 18.6 | 4.8 |
| 1 1 −5 | 2.2031 | 40.93 | 4 | 125.3 | 32.3 | 14.1 | 2.7 |
| 2 0 −4 | 2.1777 | 41.43 | 2 | 93.3 | 8.7 | 19.2 | 2.4 |
| 2 1 −3 | 2.1744 | 41.50 | 4 | 43.9 | 3.8 | 24.9 | 8.1 |
| 1 2 2 | 2.1721 | 41.54 | 4 | 56.4 | 6.3 | 28.0 | 10.2 |
| 2 1 2 | 2.1284 | 42.44 | 4 | 44.3 | 3.7 | 25.9 | 8.4 |
| 0 0 6 | 2.1221 | 42.57 | 2 | 61.5 | 3.6 | 4.1 | 0.1 |
| 1 2 −3 | 2.1189 | 42.64 | 4 | 63.9 | 7.7 | 30.3 | 11.5 |
| 2 0 3 | 2.1138 | 42.74 | 2 | 114.1 | 12.2 | 26.2 | 4.3 |
| 1 0 −6 | 2.0669 | 43.76 | 2 | 82.7 | 6.1 | 24.8 | 3.7 |
| 0 2 4 | 2.0333 | 44.52 | 4 | 47.8 | 3.9 | 11.8 | 1.6 |
| 1 1 5 | 2.0157 | 44.93 | 4 | 73.0 | 8.9 | 11.9 | 1.6 |
| 2 1 −4 | 2.0135 | 44.99 | 4 | 15.3 | 0.4 | 11.1 | 1.4 |
| 1 2 3 | 2.0129 | 45.00 | 4 | 53.9 | 4.8 | 16.0 | 2.9 |
| 0 1 6 | 1.9693 | 46.05 | 4 | 42.7 | 2.9 | 12.3 | 1.6 |
| 2 0 −5 | 1.9674 | 46.10 | 2 | 52.4 | 2.2 | 14.7 | 1.2 |
| 2 1 3 | 1.9626 | 46.22 | 4 | 40.9 | 2.6 | 5.8 | 0.4 |
| 1 2 −4 | 1.9540 | 46.43 | 4 | 39.6 | 2.4 | 13.7 | 2.0 |
| 1 1 −6 | 1.9250 | 47.18 | 4 | 65.6 | 6.4 | 18.7 | 3.7 |
| 2 0 4 | 1.9069 | 47.65 | 2 | 110.1 | 8.9 | 26.6 | 3.6 |
| 1 0 6 | 1.8825 | 48.31 | 2 | 38.2 | 1.0 | 9.8 | 0.5 |
| 2 2 −1 | 1.8713 | 48.62 | 4 | 220.2 | 67.7 | 29.7 | 8.8 |
| 2 2 0 | 1.8652 | 48.78 | 4 | 115.8 | 18.6 | 2.2 | 0.0 |
| 1 2 4 | 1.8443 | 49.37 | 4 | 85.9 | 10.0 | 36.7 | 13.1 |
| 2 1 −5 | 1.8438 | 49.39 | 4 | 46.5 | 2.9 | 23.9 | 5.5 |
| 2 2 −2 | 1.8378 | 49.56 | 4 | 41.1 | 2.3 | 28.9 | 8.0 |
| 0 2 5 | 1.8337 | 49.68 | 4 | 134.1 | 23.9 | 26.2 | 6.6 |
| 2 2 1 | 1.8208 | 50.05 | 4 | 26.5 | 0.9 | 11.0 | 1.2 |
| 0 0 7 | 1.8189 | 50.11 | 2 | 46.9 | 1.4 | 16.5 | 1.3 |
| 1 0 −7 | 1.7953 | 50.82 | 2 | 77.7 | 3.8 | 28.6 | 3.8 |
| 2 1 4 | 1.7937 | 50.86 | 4 | 77.3 | 7.5 | 36.6 | 12.3 |
| 1 2 −5 | 1.7862 | 51.09 | 4 | 29.2 | 1.1 | 18.3 | 3.1 |
| 1 1 6 | 1.7734 | 51.49 | 4 | 33.2 | 1.3 | 7.7 | 0.5 |
| 2 0 −6 | 1.7728 | 51.51 | 2 | 106.7 | 7.0 | 4.7 | 0.1 |
| 2 2 −3 | 1.7708 | 51.57 | 4 | 59.9 | 4.4 | 15.7 | 2.2 |
| 3 0 0 | 1.7553 | 52.06 | 2 | 56.5 | 1.9 | 18.2 | 1.5 |
| 2 2 2 | 1.7457 | 52.37 | 4 | 116.2 | 15.9 | 23.8 | 5.0 |
| 0 1 7 | 1.7199 | 53.21 | 4 | 35.4 | 1.4 | 14.5 | 1.8 |
| 2 0 5 | 1.7187 | 53.26 | 2 | 90.1 | 4.6 | 8.0 | 0.3 |
| 3 0 1 | 1.7081 | 53.61 | 2 | 60.2 | 2.0 | 20.2 | 1.7 |
| 1 1 −7 | 1.6999 | 53.89 | 4 | 101.7 | 11.4 | 20.1 | 3.4 |
| 1 2 5 | 1.6819 | 54.52 | 4 | 54.6 | 3.2 | 15.3 | 1.9 |
| 2 1 −6 | 1.6808 | 54.56 | 4 | 39.8 | 1.7 | 16.4 | 2.2 |
| 2 2 −4 | 1.6806 | 54.56 | 4 | 110.1 | 13.0 | 17.7 | 2.6 |
| 3 1 −1 | 1.6796 | 54.60 | 4 | 70.2 | 5.3 | 45.3 | 16.8 |
| 1 3 0 | 1.6708 | 54.91 | 4 | 102.1 | 11.0 | 56.1 | 25.6 |
| 3 1 0 | 1.6659 | 55.08 | 4 | 47.2 | 2.3 | 26.1 | 5.5 |
| 1 3 −1 | 1.6657 | 55.09 | 4 | 55.0 | 3.2 | 32.4 | 8.5 |
| 3 1 −2 | 1.6644 | 55.14 | 4 | 74.9 | 5.9 | 34.3 | 9.5 |
| 0 2 6 | 1.6546 | 55.49 | 4 | 54.0 | 3.0 | 35.0 | 9.8 |
| 1 0 7 | 1.6521 | 55.58 | 2 | 43.1 | 1.0 | 17.7 | 1.2 |
| 2 2 3 | 1.6507 | 55.63 | 4 | 31.1 | 1.0 | 19.2 | 3.0 |
| 1 3 1 | 1.6475 | 55.75 | 4 | 73.9 | 5.6 | 24.6 | 4.8 |
| 3 0 2 | 1.6368 | 56.15 | 2 | 50.2 | 1.3 | 18.9 | 1.4 |
| 2 1 5 | 1.6344 | 56.24 | 4 | 56.1 | 3.2 | 10.2 | 0.8 |
| 1 3 −2 | 1.6332 | 56.28 | 4 | 28.7 | 0.8 | 12.9 | 1.3 |
| 3 0 −4 | 1.6327 | 56.30 | 2 | 52.2 | 1.4 | 18.5 | 1.3 |
| 1 2 −6 | 1.6281 | 56.48 | 4 | 38.3 | 1.5 | 25.1 | 4.9 |
| 3 1 1 | 1.6253 | 56.58 | 4 | 24.4 | 0.6 | 19.0 | 2.8 |
| 3 1 −3 | 1.6227 | 56.68 | 4 | 80.6 | 6.4 | 41.2 | 13.1 |
| 2 0 −7 | 1.6005 | 57.54 | 2 | 6.8 | 0.0 | 51.0 | 9.8 |
| 1 3 2 | 1.5994 | 57.58 | 4 | 61.3 | 3.6 | 34.0 | 8.7 |
| 1 0 −8 | 1.5836 | 58.21 | 2 | 75.5 | 2.6 | 24.2 | 2.2 |
| 2 2 −5 | 1.5781 | 58.43 | 4 | 94.9 | 8.3 | 46.3 | 15.8 |
| 1 3 −3 | 1.5777 | 58.45 | 4 | 12.8 | 0.2 | 37.6 | 10.5 |
| 1 1 7 | 1.5769 | 58.48 | 4 | 145.9 | 19.5 | 39.7 | 11.6 |
| 3 1 2 | 1.5635 | 59.03 | 4 | 16.5 | 0.2 | 42.8 | 13.3 |
| 3 1 −4 | 1.5600 | 59.18 | 4 | 61.4 | 3.4 | 28.5 | 5.9 |
| 2 0 6 | 1.5534 | 59.46 | 2 | 20.0 | 0.2 | 62.1 | 13.9 |
| 2 2 4 | 1.5463 | 59.75 | 4 | 77.0 | 5.2 | 33.1 | 7.8 |
| 3 0 −5 | 1.5456 | 59.79 | 2 | 67.5 | 2.0 | 23.1 | 1.9 |
| 1 2 6 | 1.5333 | 60.32 | 4 | 40.7 | 1.4 | 24.6 | 4.3 |
| 1 3 3 | 1.5325 | 60.35 | 4 | 53.4 | 2.4 | 28.6 | 5.8 |
| 2 1 −7 | 1.5318 | 60.38 | 4 | 39.2 | 1.3 | 24.1 | 4.1 |
| 0 1 8 | 1.5240 | 60.72 | 4 | 38.7 | 1.3 | 12.5 | 1.1 |
| 1 1 −8 | 1.5170 | 61.03 | 4 | 103.6 | 9.0 | 30.7 | 6.5 |
| 1 3 −4 | 1.5060 | 61.52 | 4 | 90.5 | 6.7 | 8.8 | 0.5 |
| 0 2 7 | 1.4983 | 61.88 | 4 | 18.3 | 0.3 | 57.4 | 22.3 |
| 2 1 6 | 1.4904 | 62.24 | 4 | 62.5 | 3.1 | 34.9 | 8.2 |
| 3 1 3 | 1.4875 | 62.38 | 4 | 141.6 | 15.9 | 15.0 | 1.5 |
| 3 1 −5 | 1.4835 | 62.57 | 4 | 119.0 | 11.2 | 11.8 | 0.9 |
| 2 2 −6 | 1.4722 | 63.10 | 4 | 84.8 | 5.6 | 16.8 | 1.8 |
| 1 0 8 | 1.4698 | 63.21 | 2 | 62.1 | 1.5 | 22.0 | 1.6 |
| 2 3 0 | 1.4642 | 63.48 | 4 | 38.9 | 1.2 | 15.6 | 1.6 |
| 3 2 0 | 1.4622 | 63.58 | 4 | 36.4 | 1.0 | 14.7 | 1.4 |
| 1 3 4 | 1.4541 | 63.98 | 4 | 130.9 | 12.9 | 18.5 | 2.2 |
| 3 0 −6 | 1.4518 | 64.09 | 2 | 66.3 | 1.6 | 23.9 | 1.8 |
| 2 0 −8 | 1.4511 | 64.12 | 2 | 8.8 | 0.0 | 49.3 | 7.8 |
| 2 2 5 | 1.4408 | 64.64 | 4 | 96.9 | 6.9 | 13.3 | 1.1 |
| 1 3 −5 | 1.4251 | 65.44 | 4 | 128.0 | 11.7 | 26.2 | 4.3 |
| 0 0 9 | 1.4147 | 65.98 | 2 | 66.1 | 1.5 | 36.8 | 4.2 |
| 2 0 7 | 1.4105 | 66.20 | 2 | 29.3 | 0.3 | 36.0 | 4.0 |
| 3 1 4 | 1.4042 | 66.54 | 4 | 88.2 | 5.4 | 20.3 | 2.5 |
| 1 2 7 | 1.4009 | 66.72 | 4 | 34.7 | 0.8 | 18.3 | 2.0 |
| 3 1 −6 | 1.4000 | 66.77 | 4 | 93.0 | 5.9 | 23.8 | 3.4 |
| 1 3 5 | 1.3704 | 68.40 | 4 | 86.0 | 4.8 | 30.3 | 5.4 |
| 2 2 −7 | 1.3690 | 68.48 | 4 | 39.3 | 1.0 | 22.6 | 3.0 |
| 1 1 −9 | 1.3666 | 68.62 | 4 | 71.6 | 3.3 | 13.3 | 1.0 |
| 0 2 8 | 1.3634 | 68.80 | 4 | 3.6 | 0.0 | 38.0 | 8.4 |
| 1 2 −8 | 1.3584 | 69.09 | 4 | 30.0 | 0.6 | 22.6 | 3.0 |
| 3 0 −7 | 1.3576 | 69.14 | 2 | 48.5 | 0.8 | 20.1 | 1.2 |
| 0 3 6 | 1.3555 | 69.26 | 4 | 35.0 | 0.8 | 14.6 | 1.2 |

### Limits

As a test, six supercells were drawn from the harmonic phonons' own distribution of displacements, with zero-point motion. This is the rms force that the harmonic constants miss in them, as a share of the whole, at the first of 100, 300 and 600 K where it passes 40%. The test's supercell is smaller than the phonons', and has harmonic constants of its own. A large share need not shift an element's mean frequency much.

| T (K) | All atoms of S27 | O | Ti | Mn | Se |
| --- | --- | --- | --- | --- | --- |
| 300 | 38% | 37% | 45% | 44% | 28% |
| 600 | 52% | 50% | 59% | 57% | 42% |

Texture, absorption, anomalous scattering and diffuse scattering are left out. The neutron pattern is the nuclei's alone, with no magnetic lines. In S27 52% of the rms force at 600 K isn't harmonic, so its values at that temperature and above are rough. For Ti in S27 45% of the rms force isn't harmonic at 300 K, so that element's motion is rough from there. No separate long-range electric term is added to the phonons, so the splitting of longitudinal from transverse optical modes is missing at Γ and rough near it. Fluorescence from Mn would raise the background at this wavelength (copper Kα₁).

## Local structure and the atoms' vibrations of polymorph S27

The phonons here are calculated in the learned interatomic potential that was used for the structure search.

Total scattering and X-ray absorption fine structure see distances between atoms, blurred by vibration. Neighbours tend to move together, so the blur is less than their separate motions would give. For two atoms joined by the unit vector d, the mean square relative displacement is σ² = d·U₁·d + d·U₂·d − 2⟨(d·u₁)(d·u₂)⟩, where U is an atom's own mean square displacement and the last term is summed over all the phonons with their phases.

### Polymorph S27

The phonons are the learned potential's, from a supercell of 2142 atoms and a mesh of 12×14×6 wave vectors. Distances are those of its static structure, with no thermal expansion.

#### Near contacts

Each row is a set of contacts that symmetry makes equal, in the first shell of its two elements. Two elements are listed if their shortest distance is within 1.25 times the larger of their nearest-neighbour distances. A shell ends at the widest gap in their distances that begins within 1.35 times the shortest. σ² is in Å². The last column is the share of the two atoms' separate motion at 300 K that their moving together removes.

| Pair | Length (Å) | In the primitive cell | σ² at 20 K | σ² at 100 K | σ² at 200 K | σ² at 300 K | σ² at 450 K | σ² at 600 K | Correlation |
| --- | --- | --- | --- | --- | --- | --- | --- | --- | --- |
| Ti–O | 1.933 | 2 | 0.0036 | 0.0043 | 0.0057 | 0.0075 | 0.0105 | 0.0135 | 32% |
| Ti–O | 1.941 | 2 | 0.0037 | 0.0044 | 0.0059 | 0.0078 | 0.0108 | 0.0140 | 32% |
| Ti–O | 1.949 | 2 | 0.0037 | 0.0044 | 0.0059 | 0.0078 | 0.0108 | 0.0140 | 31% |
| Ti–O | 1.949 | 2 | 0.0037 | 0.0044 | 0.0060 | 0.0079 | 0.0110 | 0.0142 | 31% |
| Mn–O | 2.232 | 2 | 0.0052 | 0.0061 | 0.0087 | 0.0118 | 0.0169 | 0.0221 | 52% |
| Mn–O | 2.251 | 2 | 0.0055 | 0.0066 | 0.0096 | 0.0132 | 0.0189 | 0.0248 | 49% |
| Mn–O | 2.253 | 2 | 0.0055 | 0.0067 | 0.0098 | 0.0135 | 0.0195 | 0.0255 | 49% |
| Mn–O | 2.269 | 2 | 0.0058 | 0.0072 | 0.0107 | 0.0149 | 0.0214 | 0.0282 | 46% |
| Ti–Se | 2.576 | 2 | 0.0028 | 0.0034 | 0.0050 | 0.0070 | 0.0102 | 0.0134 | 69% |
| Ti–Se | 2.592 | 2 | 0.0029 | 0.0035 | 0.0053 | 0.0075 | 0.0109 | 0.0143 | 67% |
| Mn–Se | 2.714 | 2 | 0.0034 | 0.0045 | 0.0073 | 0.0105 | 0.0154 | 0.0204 | 45% |
| Mn–Se | 2.738 | 2 | 0.0037 | 0.0051 | 0.0085 | 0.0122 | 0.0180 | 0.0239 | 40% |
| Mn–Se | 2.742 | 2 | 0.0036 | 0.0049 | 0.0082 | 0.0117 | 0.0173 | 0.0228 | 42% |
| Mn–Se | 2.746 | 2 | 0.0038 | 0.0053 | 0.0090 | 0.0130 | 0.0191 | 0.0253 | 40% |
| Mn–Se | 2.746 | 2 | 0.0036 | 0.0049 | 0.0081 | 0.0117 | 0.0172 | 0.0227 | 41% |
| Mn–Se | 2.747 | 2 | 0.0038 | 0.0054 | 0.0090 | 0.0130 | 0.0192 | 0.0254 | 38% |
| Mn–Se | 2.755 | 2 | 0.0037 | 0.0051 | 0.0085 | 0.0122 | 0.0179 | 0.0237 | 40% |
| Mn–Se | 2.763 | 2 | 0.0039 | 0.0057 | 0.0097 | 0.0141 | 0.0207 | 0.0275 | 37% |
| Mn–Se | 3.276 | 2 | 0.0055 | 0.0114 | 0.0211 | 0.0312 | 0.0464 | 0.0617 | 16% |
| Se–Se | 2.294 | 2 | 0.0015 | 0.0016 | 0.0021 | 0.0028 | 0.0039 | 0.0051 | 93% |
| Se–Se | 2.403 | 2 | 0.0019 | 0.0021 | 0.0030 | 0.0041 | 0.0059 | 0.0078 | 91% |

Where a shell is narrow, a measurement sees its thermal σ² and the static variance of its lengths added together. By kind, and split at any gap of over 0.2 Å, these are:

| Pair | Contacts in the primitive cell | Mean length (Å) | Static variance (Å²) | Thermal σ² at 20 K (Å²) | At 300 K | Range of lengths (Å) | Range of σ² at 300 K |
| --- | --- | --- | --- | --- | --- | --- | --- |
| Ti–O | 8 | 1.943 | 0.0000 | 0.0037 | 0.0077 | 1.933 to 1.949 | 0.0075 to 0.0079 |
| Mn–O | 8 | 2.251 | 0.0002 | 0.0055 | 0.0134 | 2.232 to 2.269 | 0.0118 to 0.0149 |
| Ti–Se | 4 | 2.584 | 0.0001 | 0.0028 | 0.0073 | 2.576 to 2.592 | 0.0070 to 0.0075 |
| Mn–Se from 2.71 Å | 16 | 2.744 | 0.0002 | 0.0037 | 0.0123 | 2.714 to 2.763 | 0.0105 to 0.0141 |
| Mn–Se from 3.28 Å | 2 | 3.276 | 0.0000 | 0.0055 | 0.0312 | 3.276 to 3.276 | 0.0312 to 0.0312 |
| Se–Se | 4 | 2.349 | 0.0030 | 0.0017 | 0.0035 | 2.294 to 2.403 | 0.0028 to 0.0041 |

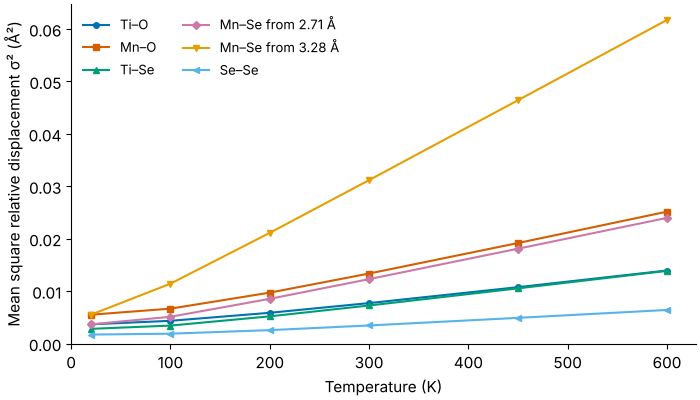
The mean σ² of each kind of near contact in S27. A stiff bond has a small value that rises slowly.

#### Pair distribution

Every pair within 13.5 Å adds a Gaussian of variance σ² at its distance. With ρᵢⱼ(r) the pairs of two elements per Å and per atom, each counted from both of its atoms, ρ the atoms per Å³ and w an element's weight, G(r) = Σ wᵢ·wⱼ·ρᵢⱼ(r)/(⟨w⟩²·r) − 4πr·ρ. Here ρ = 1/19.252. For X-rays w is taken as the atomic number, and for neutrons it is the natural element's scattering length in pymatgen's table. That length is negative for Mn and Ti, whose pairs with the other elements give negative peaks. At 300 K, in 1/Å²:

| r (Å) | X-rays | neutrons |
| --- | --- | --- |
| 1.20 | −0.78 | −0.78 |
| 1.30 | −0.85 | −0.85 |
| 1.40 | −0.91 | −0.91 |
| 1.50 | −0.98 | −0.98 |
| 1.60 | −1.04 | −1.05 |
| 1.70 | −1.09 | −1.19 |
| 1.80 | −1.01 | −2.08 |
| 1.90 | −0.70 | −4.13 |
| 2.00 | −0.79 | −4.03 |
| 2.10 | −1.05 | −3.00 |
| 2.20 | −0.72 | −2.79 |
| 2.30 | 0.55 | 0.80 |
| 2.40 | −0.01 | 0.55 |
| 2.50 | −0.31 | −2.20 |
| 2.60 | 0.80 | −3.97 |
| 2.70 | 1.80 | −3.28 |
| 2.80 | 1.16 | −3.42 |
| 2.90 | −0.48 | −3.98 |
| 3.00 | −1.00 | −2.99 |
| 3.10 | 0.05 | 1.29 |
| 3.20 | 1.38 | 7.75 |
| 3.30 | 0.75 | 6.67 |
| 3.40 | −0.46 | 2.08 |
| 3.50 | −0.42 | 1.37 |
| 3.60 | 0.88 | 3.21 |
| 3.70 | 2.53 | 6.26 |
| 3.80 | 2.02 | 7.17 |
| 3.90 | 0.08 | 4.81 |
| 4.00 | −1.25 | 0.81 |
| 4.10 | −1.82 | −1.30 |
| 4.20 | −1.90 | −2.79 |
| 4.30 | −1.45 | −3.76 |
| 4.40 | −0.53 | −2.87 |
| 4.50 | 0.24 | −1.84 |
| 4.60 | −0.04 | −2.99 |
| 4.70 | −0.87 | −4.29 |
| 4.80 | −1.32 | −3.94 |
| 4.90 | −1.27 | −2.76 |
| 5.00 | −0.43 | −1.71 |
| 5.10 | 1.33 | 1.32 |
| 5.20 | 2.68 | 7.30 |
| 5.30 | 2.28 | 9.38 |
| 5.40 | 0.76 | 5.57 |
| 5.50 | −0.57 | 0.97 |
| 5.60 | −1.06 | −2.06 |
| 5.70 | −0.69 | −4.10 |
| 5.80 | 0.65 | −6.72 |
| 5.90 | 1.91 | −8.24 |
| 6.00 | 1.91 | −5.39 |
| 6.10 | 1.48 | 0.80 |
| 6.20 | 1.11 | 4.85 |
| 6.30 | 0.67 | 4.12 |
| 6.40 | 0.23 | 1.29 |
| 6.50 | −0.64 | −0.55 |
| 6.60 | −1.56 | −0.29 |
| 6.70 | −2.04 | 0.22 |
| 6.80 | −2.07 | 1.30 |
| 6.90 | −1.97 | 2.17 |
| 7.00 | −2.01 | 0.69 |
| 7.10 | −1.93 | −1.80 |
| 7.20 | −1.01 | −2.76 |
| 7.30 | 0.89 | −1.19 |
| 7.40 | 2.32 | 3.12 |
| 7.50 | 1.76 | 6.25 |
| 7.60 | 0.16 | 4.81 |
| 7.70 | −0.51 | 0.97 |
| 7.80 | 0.00 | −2.06 |
| 7.90 | 0.67 | −2.79 |
| 8.00 | 0.72 | −3.01 |

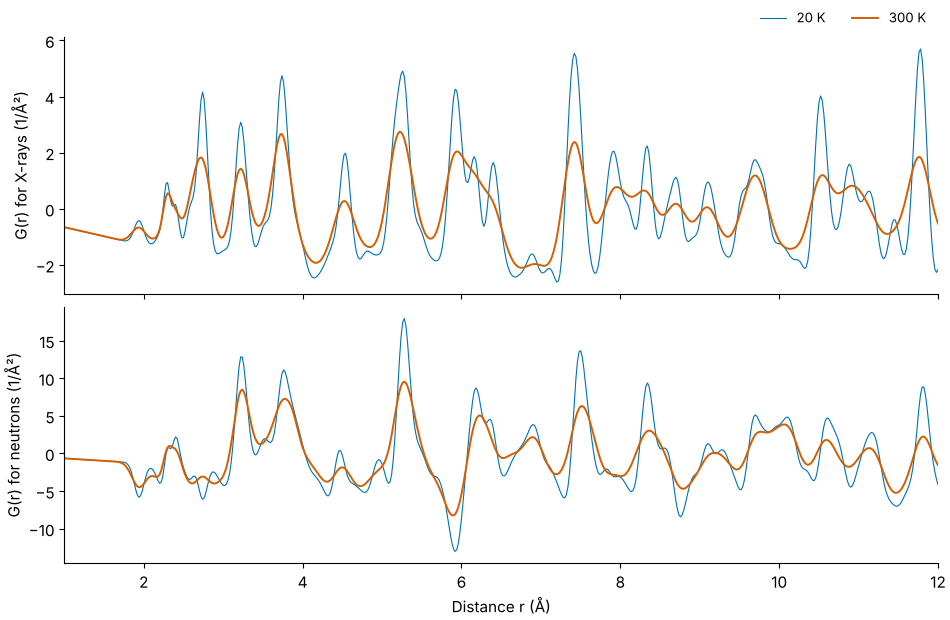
The reduced pair distribution function of S27 at 20 and 300 K, weighted for X-rays and for neutrons. The peaks' widths come from harmonic vibration alone, with no instrument's blur.

#### Kinetic energies and isotopes

An atom's kinetic energy K is half of its share of every mode's energy, and its mean force constant is its mass times its mean square angular frequency. K exceeds the classical 3kT/2 by an amount that, when hot, goes as the force constant over the mass, so among one element's sites the stiffest draws the heavy isotopes most. Modes too soft to count elsewhere are given their classical energy here. For a nominal isotope one unit heavier than the element's mean mass m, whether or not it has one, ln β = (K/kT − 3/2)/(m + 1), to first order in the mass. For the first site below at 300 K that is (51.354/25.852 − 1.5)/(16.00 + 1) = 28.62×10⁻³. Between two phases at equilibrium the difference of their 1000 ln β is the vibrational part of the fractionation, per thousand. In the heaviest elements the nucleus's size matters more.

| Element | Atoms | Nearest neighbour (Å) | K at 20 K (meV) | K at 300 K | K at 600 K | Force constant (N/m) | 1000 ln β at 300 K | At 600 K |
| --- | --- | --- | --- | --- | --- | --- | --- | --- |
| O | 2 | 1.941 | 37.695 | 51.354 | 84.283 | 175 | 28.62 | 7.65 |
| O | 2 | 1.933 | 37.853 | 51.460 | 84.345 | 177 | 28.86 | 7.72 |
| Ti | 2 | 1.933 | 24.228 | 44.752 | 80.665 | 239 | 4.73 | 1.23 |
| Mn | 2 | 2.232 | 12.971 | 40.431 | 78.394 | 73 | 1.14 | 0.29 |
| Mn | 2 | 2.253 | 12.795 | 40.393 | 78.374 | 72 | 1.12 | 0.28 |
| Se | 2 | 2.294 | 13.197 | 40.819 | 78.593 | 131 | 0.99 | 0.25 |
| Se | 2 | 2.294 | 12.691 | 40.722 | 78.544 | 124 | 0.94 | 0.24 |
| Se | 2 | 2.592 | 12.410 | 40.288 | 78.319 | 96 | 0.73 | 0.18 |
| Se | 2 | 2.576 | 12.556 | 40.334 | 78.343 | 99 | 0.75 | 0.19 |

### Limits

As a test, six supercells were drawn from the harmonic phonons' own distribution of displacements, with zero-point motion. This is the rms force that the harmonic constants miss in them, as a share of the whole, at the first of 100, 300 and 600 K where it passes 40%. The test's supercell is smaller than the phonons', and has harmonic constants of its own. A large share need not shift an element's mean frequency much.

| T (K) | All atoms of S27 | O | Ti | Mn | Se |
| --- | --- | --- | --- | --- | --- |
| 300 | 38% | 37% | 45% | 44% | 28% |
| 600 | 52% | 50% | 59% | 57% | 42% |

The motion is harmonic, so the peaks are symmetric. These values have no error bar of their own. The potential has no spins, so magnetic order, its heat capacity and its coupling to the lattice are left out. In S27 52% of the rms force at 600 K isn't harmonic, so its values at that temperature and above are rough. For Ti in S27 45% of the rms force isn't harmonic at 300 K, so that element's motion is rough from there. No separate long-range electric term is added to the phonons, so the splitting of longitudinal from transverse optical modes is missing at Γ and rough near it.
